# Simulated properties of Zr2Si3Se9O, polymorph S2

The nominal charges in Zr2Si3Se9O are Zr +4, Si +4, Se -2 and O -2. A structure search gave the polymorphs and their orderings their names. “The learned potential” is the interatomic potential of that search. Our DFT code, like VASP, is a plane-wave DFT code. These logs supplement a report on the compound, whose other calculations supply the inputs that aren't derived here.

S2, an ordered state, as relaxed in r²SCAN+rVV10 with no U, in fractional coordinates:
P1; a 3.583, b 14.985, c 22.282, α 89.5, β 90.0, γ 83.2
Zr 0.568 0.875 0.076
Zr 0.027 0.958 0.916
Zr 0.885 0.245 0.489
Zr 0.350 0.315 0.325
Zr 0.739 0.537 0.811
Zr 0.229 0.556 0.644
Si 0.244 0.526 0.982
Si 0.115 0.782 0.237
Si 0.545 0.922 0.788
Si 0.010 0.992 0.223
Si 0.498 0.018 0.561
Si 0.782 0.452 0.232
Si 0.420 0.175 0.654
Si 0.337 0.339 0.918
Si 0.680 0.655 0.529
Se 0.205 0.606 0.894
Se 0.649 0.714 0.283
Se 0.126 0.760 0.135
Se 0.249 0.518 0.184
Se 0.591 0.829 0.869
Se 0.480 0.053 0.841
Se 0.098 0.815 0.998
Se 0.497 0.019 0.994
Se 0.725 0.565 0.040
Se 0.004 0.003 0.122
Se 0.046 0.921 0.559
Se 0.456 0.102 0.476
Se 0.159 0.696 0.470
Se 0.858 0.299 0.228
Se 0.777 0.462 0.334
Se 0.907 0.200 0.368
Se 0.327 0.361 0.446
Se 0.473 0.067 0.263
Se 0.365 0.284 0.581
Se 0.884 0.245 0.935
Se 0.312 0.391 0.822
Se 0.053 0.906 0.724
Se 0.754 0.506 0.554
Se 0.655 0.704 0.625
Se 0.780 0.454 0.700
Se 0.187 0.641 0.754
Se 0.912 0.191 0.717
O 0.297 0.419 0.968
O 0.062 0.889 0.249
O 0.469 0.077 0.622
Zr has 7 Se at 2.64–2.87 Å; Si has 4 Se/O at 1.62–2.31 Å.
By those neighbours, the Zr polyhedra share edges and faces with one another and form chains; the Si polyhedra share corners with one another and form chains. All the bonds between cations and anions together form chains.

A calculation below may use another cell or other axes, or relax the structure again.

## Charges and bonding of Zr2Si3Se9O in polymorph S2

It is one ordered structure, in space group Cm.

Bader's analysis divides space at the surfaces across which the electron density has no gradient, so that each nucleus has a basin. The basins were found in the density of all electrons, rebuilt from the projector-augmented waves, with the weights of Yu and Trinkle in critic2. The smooth valence density was then added up in them, since a grid can't resolve the cusps at the nuclei.

The cell has 45 atoms, and these vectors in Å, which fix the axes x, y and z and all fractional coordinates: a₁ = (3.5826, -0.0006, 0.0002); a₂ = (-1.7934, 14.8788, 0.0081); a₃ = (-0.0022, -0.2205, 22.2808). The density is that of r²SCAN+rVV10 in VASP at 600 eV, on a 5×1×1 mesh of k-points, and is tabulated on a grid of 54×216×320 points.

```
       N       E                     dE             d eps       ncg     rms          rms(c)
DAV:   1    -0.674940852750E+03   -0.67494E+03   -0.13018E+01  1424   0.114E+01    0.570E+00
DAV:   2    -0.674504804071E+03    0.43605E+00   -0.91497E-01  1584   0.393E+00    0.353E+00
DAV:   3    -0.674510607732E+03   -0.58037E-02   -0.57223E-01  1592   0.192E+00    0.130E+00
DAV:   4    -0.674507417563E+03    0.31902E-02   -0.73807E-02  1704   0.115E+00    0.362E-01
DAV:   5    -0.674507452768E+03   -0.35204E-04   -0.16938E-02  1568   0.353E-01    0.144E-01
DAV:   6    -0.674507219018E+03    0.23375E-03   -0.23474E-03  1672   0.183E-01    0.704E-02
DAV:   7    -0.674507274498E+03   -0.55480E-04   -0.95477E-04  1696   0.107E-01    0.363E-02
DAV:   8    -0.674507290871E+03   -0.16373E-04   -0.15926E-04  1400   0.637E-02    0.147E-02
DAV:   9    -0.674507325499E+03   -0.34627E-04   -0.85557E-05  1368   0.246E-02    0.122E-02
DAV:  10    -0.674507339458E+03   -0.13959E-04   -0.14917E-05   976   0.211E-02    0.480E-03
DAV:  11    -0.674507359997E+03   -0.20539E-04   -0.21291E-05  1096   0.136E-02    0.334E-03
DAV:  12    -0.674507366407E+03   -0.64102E-05   -0.50959E-06   856   0.124E-02
   1 F= -.67450737E+03 E0= -.67450737E+03  d E =-.642350E-38
```

This is critic2's table, with the atoms in order of atomic number. Volumes are in bohr³, each of 0.14818 Å³. The last column has the valence electrons in each basin, and the columns cp, ncp and mult, which label the sites, aren't used. Nor are Pop and Lap, the sums of the whole density and its Laplacian, which the cusps spoil.

```
* Integrated atomic properties
# Integrable properties 1 to 4
# Id   cp   ncp   Name  Z   mult     Volume            Pop             Lap          electrons
  1    1    1      O    8   --   1.43668545E+02  9.62205910E+00 -2.30073940E-01  7.64716324E+00
  2    2    2      O    8   --   1.42127944E+02  9.67269943E+00 -1.78348349E-01  7.64824865E+00
  3    3    3      O    8   --   1.18554530E+02  9.63374120E+00  1.03424123E-01  7.65118407E+00
  4    4    4      Si   14  --   4.90795253E+01  1.13313096E+01 -1.57693462E-01  1.56500621E+00
  5    5    5      Si   14  --   4.97352550E+01  1.13951807E+01 -9.76639213E-02  1.56988958E+00
  6    6    6      Si   14  --   6.28531152E+01  1.22878001E+01  1.34572371E-03  1.97158930E+00
  7    7    7      Si   14  --   5.01224411E+01  1.13974991E+01  4.29854130E-01  1.57423447E+00
  8    8    8      Si   14  --   4.92042921E+01  1.14699870E+01  2.09448552E-01  1.56897641E+00
  9    9    9      Si   14  --   6.17817642E+01  1.16139280E+01  7.30737938E-03  1.94854178E+00
  10   10   10     Si   14  --   4.95614320E+01  1.17796383E+01 -2.10968068E-01  1.57794614E+00
  11   11   11     Si   14  --   5.02258826E+01  1.13784571E+01  9.85022046E-02  1.57734232E+00
  12   12   12     Si   14  --   6.36902240E+01  1.17733650E+01  2.55927965E-02  1.96160371E+00
  13   13   13     Se   34  --   2.08553483E+02  3.75512319E+01 -9.16552575E-01  7.04821183E+00
  14   14   14     Se   34  --   3.07049985E+02  3.35034171E+01 -8.71658884E-02  7.06444479E+00
  15   15   15     Se   34  --   2.14899167E+02  3.43840616E+01  9.58233210E-02  7.05892272E+00
  16   16   16     Se   34  --   2.63325620E+02  3.41362106E+01  1.54038787E-01  7.02591201E+00
  17   17   17     Se   34  --   2.06073270E+02  3.59272815E+01  5.30769316E-01  7.01417802E+00
  18   18   18     Se   34  --   2.22099172E+02  3.37979498E+01 -3.76980505E-01  7.01514487E+00
  19   19   19     Se   34  --   2.00093042E+02  3.36934446E+01  7.40649316E-01  6.92504003E+00
  20   20   20     Se   34  --   2.27425729E+02  4.28160312E+01 -1.67272901E+00  6.94644803E+00
  21   21   21     Se   34  --   2.67312806E+02  3.48915367E+01 -3.99172345E-01  7.06695250E+00
  22   22   22     Se   34  --   2.63718530E+02  3.36887110E+01 -2.20962375E-01  7.07336278E+00
  23   23   23     Se   34  --   2.79475942E+02  3.63345603E+01 -1.06506293E-01  7.06263762E+00
  24   24   24     Se   34  --   2.59044691E+02  3.68780861E+01  1.74614076E-03  7.06250256E+00
  25   25   25     Se   34  --   3.36694803E+02  3.37094164E+01 -3.27090170E-01  7.01485479E+00
  26   26   26     Se   34  --   3.07590601E+02  3.35839424E+01  1.37013950E-01  7.02277378E+00
  27   27   27     Se   34  --   2.38726443E+02  3.56027897E+01 -6.01204569E-01  7.01791001E+00
  28   28   28     Se   34  --   1.97707393E+02  3.37663005E+01  6.96500571E-02  6.93457449E+00
  29   29   29     Se   34  --   1.98945300E+02  3.54793559E+01 -1.33680059E+00  6.91941283E+00
  30   30   30     Se   34  --   2.83165147E+02  3.37541777E+01 -4.31413003E-01  7.06016204E+00
  31   31   31     Se   34  --   2.09008476E+02  3.44553432E+01 -2.82657750E-01  7.06593974E+00
  32   32   32     Se   34  --   3.22342208E+02  4.07183181E+01  1.49029852E+00  7.06394546E+00
  33   33   33     Se   34  --   2.19747063E+02  3.42513299E+01 -4.29809685E-02  7.07010549E+00
  34   34   34     Se   34  --   2.47824246E+02  3.35723544E+01  6.91407283E-02  7.00169203E+00
  35   35   35     Se   34  --   2.08236879E+02  3.46155145E+01  1.91219903E-01  7.01670039E+00
  36   36   36     Se   34  --   2.18065572E+02  3.51547988E+01  4.11885711E-02  7.01692484E+00
  37   37   37     Se   34  --   2.00821682E+02  3.50082192E+01  2.06254178E-02  6.94283750E+00
  38   38   38     Se   34  --   2.05732889E+02  3.33997343E+01  5.04744537E-01  6.93268947E+00
  39   39   39     Se   34  --   2.52944724E+02  3.34812109E+01  8.85626973E-02  7.04433011E+00
  40   40   40     Zr   40  --   9.39960064E+01  3.70333516E+01  2.89285172E-03  1.00366309E+01
  41   41   41     Zr   40  --   9.25992776E+01  4.27728274E+01  7.11315159E-02  1.00463210E+01
  42   42   42     Zr   40  --   9.31368495E+01  3.68259007E+01 -2.89595404E-02  1.00391898E+01
  43   43   43     Zr   40  --   9.15314787E+01  6.24914563E+01  2.50894956E+00  1.00447280E+01
  44   44   44     Zr   40  --   9.37882686E+01  3.67703884E+01  7.81419208E-03  1.00367922E+01
  45   45   45     Zr   40  --   9.23640664E+01  3.70905416E+01  1.04189037E-01  1.00460017E+01
------------------------------------------------------------------------------------------------
  Sum                            8.01464576E+03  1.33449546E+03 -5.86880544E-12  2.88000000E+02
```

critic2 took 14.7 s, reading the grids included, with 16 threads (AMD EPYC).

The basins hold 288.000 of the cell's 288 valence electrons, and fill 1187.65 of its 1187.65 Å³. An atom's charge is the valence count that the calculation gives it, less the electrons N in its basin. Its radius is that of a sphere of the basin's volume.

| Site | Atoms | Fractional position | Valence | N | Charge (e) | Volume (Å³) | Radius (Å) |
| --- | --- | --- | --- | --- | --- | --- | --- |
| Zr1 | 1 | 0.557 0.125 0.076 | 12 | 10.037 | +1.963 | 13.93 | 1.49 |
| Zr2 | 1 | 0.015 0.042 0.916 | 12 | 10.046 | +1.954 | 13.72 | 1.49 |
| Zr3 | 1 | 0.870 0.755 0.489 | 12 | 10.039 | +1.961 | 13.80 | 1.49 |
| Zr4 | 1 | 0.335 0.685 0.325 | 12 | 10.045 | +1.955 | 13.56 | 1.48 |
| Zr5 | 1 | 0.724 0.463 0.811 | 12 | 10.037 | +1.963 | 13.90 | 1.49 |
| Zr6 | 1 | 0.215 0.444 0.644 | 12 | 10.046 | +1.954 | 13.69 | 1.48 |
| Si1 | 1 | 0.230 0.474 0.982 | 4 | 1.565 | +2.435 | 7.27 | 1.20 |
| Si2 | 1 | 0.103 0.218 0.237 | 4 | 1.570 | +2.430 | 7.37 | 1.21 |
| Si3 | 1 | 0.533 0.078 0.788 | 4 | 1.972 | +2.028 | 9.31 | 1.31 |
| Si4 | 1 | 0.998 0.008 0.223 | 4 | 1.574 | +2.426 | 7.43 | 1.21 |
| Si5 | 1 | 0.484 0.982 0.561 | 4 | 1.569 | +2.431 | 7.29 | 1.20 |
| Si6 | 1 | 0.766 0.548 0.232 | 4 | 1.948 | +2.051 | 9.16 | 1.30 |
| Si7 | 1 | 0.405 0.825 0.654 | 4 | 1.578 | +2.422 | 7.34 | 1.21 |
| Si8 | 1 | 0.324 0.661 0.918 | 4 | 1.577 | +2.423 | 7.44 | 1.21 |
| Si9 | 1 | 0.666 0.345 0.529 | 4 | 1.962 | +2.038 | 9.44 | 1.31 |
| Se1 | 1 | 0.189 0.394 0.894 | 6 | 7.048 | -1.048 | 30.90 | 1.95 |
| Se2 | 1 | 0.637 0.286 0.283 | 6 | 7.064 | -1.064 | 45.50 | 2.21 |
| Se3 | 1 | 0.114 0.240 0.135 | 6 | 7.059 | -1.059 | 31.84 | 1.97 |
| Se4 | 1 | 0.233 0.482 0.184 | 6 | 7.026 | -1.026 | 39.02 | 2.10 |
| Se5 | 1 | 0.580 0.171 0.869 | 6 | 7.014 | -1.014 | 30.54 | 1.94 |
| Se6 | 1 | 0.468 0.947 0.841 | 6 | 7.015 | -1.015 | 32.91 | 1.99 |
| Se7 | 1 | 0.087 0.185 0.998 | 6 | 6.925 | -0.925 | 29.65 | 1.92 |
| Se8 | 1 | 0.485 0.981 0.994 | 6 | 6.946 | -0.946 | 33.70 | 2.00 |
| Se9 | 1 | 0.710 0.435 0.040 | 6 | 7.067 | -1.067 | 39.61 | 2.11 |
| Se10 | 1 | 0.993 0.997 0.122 | 6 | 7.073 | -1.073 | 39.08 | 2.11 |
| Se11 | 1 | 0.032 0.079 0.559 | 6 | 7.063 | -1.063 | 41.41 | 2.15 |
| Se12 | 1 | 0.442 0.898 0.476 | 6 | 7.062 | -1.062 | 38.39 | 2.09 |
| Se13 | 1 | 0.145 0.304 0.470 | 6 | 7.015 | -1.015 | 49.89 | 2.28 |
| Se14 | 1 | 0.843 0.701 0.228 | 6 | 7.023 | -1.023 | 45.58 | 2.22 |
| Se15 | 1 | 0.761 0.538 0.334 | 6 | 7.018 | -1.018 | 35.38 | 2.04 |
| Se16 | 1 | 0.892 0.800 0.368 | 6 | 6.935 | -0.935 | 29.30 | 1.91 |
| Se17 | 1 | 0.312 0.639 0.446 | 6 | 6.919 | -0.919 | 29.48 | 1.92 |
| Se18 | 1 | 0.460 0.933 0.263 | 6 | 7.060 | -1.060 | 41.96 | 2.16 |
| Se19 | 1 | 0.350 0.716 0.581 | 6 | 7.066 | -1.066 | 30.97 | 1.95 |
| Se20 | 1 | 0.871 0.755 0.935 | 6 | 7.064 | -1.064 | 47.77 | 2.25 |
| Se21 | 1 | 0.297 0.609 0.822 | 6 | 7.070 | -1.070 | 32.56 | 1.98 |
| Se22 | 1 | 0.041 0.094 0.724 | 6 | 7.002 | -1.002 | 36.72 | 2.06 |
| Se23 | 1 | 0.740 0.494 0.554 | 6 | 7.017 | -1.017 | 30.86 | 1.95 |
| Se24 | 1 | 0.641 0.296 0.625 | 6 | 7.017 | -1.017 | 32.31 | 1.98 |
| Se25 | 1 | 0.766 0.546 0.700 | 6 | 6.943 | -0.943 | 29.76 | 1.92 |
| Se26 | 1 | 0.172 0.359 0.754 | 6 | 6.933 | -0.933 | 30.49 | 1.94 |
| Se27 | 1 | 0.897 0.809 0.717 | 6 | 7.044 | -1.044 | 37.48 | 2.08 |
| O1 | 1 | 0.284 0.581 0.968 | 6 | 7.647 | -1.647 | 21.29 | 1.72 |
| O2 | 1 | 0.049 0.111 0.249 | 6 | 7.648 | -1.648 | 21.06 | 1.71 |
| O3 | 1 | 0.454 0.923 0.622 | 6 | 7.651 | -1.651 | 17.57 | 1.61 |

For an error bar the charges were found again in r²SCAN with lighter settings: 500 eV, a 4×1×1 mesh, a grid of 48×180×270 points and no rVV10.

```
* Integrated atomic properties
# Integrable properties 1 to 4
# Id   cp   ncp   Name  Z   mult     Volume            Pop             Lap          electrons
  1    1    1      O    8   --   1.43029225E+02  9.58929783E+00  1.55370096E-01  7.64096240E+00
  2    2    2      O    8   --   1.41855156E+02  9.65541583E+00  2.56827986E-01  7.64077309E+00
  3    3    3      O    8   --   1.18094375E+02  9.77385439E+00  8.16327723E-02  7.64510833E+00
  4    4    4      Si   14  --   4.94553130E+01  1.17856810E+01 -2.76425638E-01  1.57011227E+00
  5    5    5      Si   14  --   5.00314929E+01  1.21993628E+01 -9.97106275E-01  1.57476258E+00
  6    6    6      Si   14  --   6.29946114E+01  1.19092318E+01 -1.33398552E-01  1.97256995E+00
  7    7    7      Si   14  --   5.05577409E+01  1.12456737E+01 -5.60560376E-01  1.58195005E+00
  8    8    8      Si   14  --   4.94173822E+01  1.12042191E+01  3.15444717E-01  1.57167027E+00
  9    9    9      Si   14  --   6.18774620E+01  1.17167000E+01 -2.47136244E-01  1.95003317E+00
  10   10   10     Si   14  --   4.97360756E+01  1.09491910E+01 -1.53787643E-01  1.57991679E+00
  11   11   11     Si   14  --   5.05253248E+01  1.17032516E+01 -1.37884468E-02  1.58212441E+00
  12   12   12     Si   14  --   6.39214809E+01  1.30439097E+01 -9.88407024E-01  1.96427104E+00
  13   13   13     Se   34  --   2.08171875E+02  3.36667491E+01 -1.33023554E-01  7.04328039E+00
  14   14   14     Se   34  --   3.06777213E+02  3.34181124E+01 -2.74519519E-01  7.06672813E+00
  15   15   15     Se   34  --   2.14497200E+02  3.34333726E+01  6.37830907E-01  7.05331182E+00
  16   16   16     Se   34  --   2.62864176E+02  3.37355945E+01  3.89892790E-01  7.02898072E+00
  17   17   17     Se   34  --   2.05878579E+02  3.35125850E+01 -2.89415057E-01  7.01182987E+00
  18   18   18     Se   34  --   2.21750347E+02  3.33961747E+01  3.04822125E-01  7.01043621E+00
  19   19   19     Se   34  --   1.99853802E+02  3.33875336E+01 -5.93209911E-02  6.92310048E+00
  20   20   20     Se   34  --   2.27136875E+02  3.34037212E+01 -4.16569025E-01  6.94497044E+00
  21   21   21     Se   34  --   2.68175094E+02  3.45795418E+01  8.96119624E-02  7.06798669E+00
  22   22   22     Se   34  --   2.63460565E+02  3.34866034E+01  1.28769796E-01  7.06915589E+00
  23   23   23     Se   34  --   2.79387682E+02  3.39144522E+01 -3.53037756E-01  7.06663625E+00
  24   24   24     Se   34  --   2.58665846E+02  3.34138230E+01 -7.41559411E-01  7.05979582E+00
  25   25   25     Se   34  --   3.37265638E+02  3.41303315E+01  1.66725282E-01  7.01903814E+00
  26   26   26     Se   34  --   3.07532906E+02  3.34089851E+01 -1.50826430E+00  7.01731591E+00
  27   27   27     Se   34  --   2.38574945E+02  3.40293977E+01  4.46862966E-01  7.01776599E+00
  28   28   28     Se   34  --   1.97751064E+02  3.49595159E+01  3.72117707E-01  6.93375624E+00
  29   29   29     Se   34  --   1.98800127E+02  3.41141966E+01  4.36427018E-01  6.91784547E+00
  30   30   30     Se   34  --   2.83020953E+02  5.48352919E+01  2.79025477E+00  7.06237812E+00
  31   31   31     Se   34  --   2.08722688E+02  3.99767729E+01 -1.88694061E-01  7.06269344E+00
  32   32   32     Se   34  --   3.22229789E+02  3.36329715E+01 -8.88506630E-02  7.06519682E+00
  33   33   33     Se   34  --   2.19587079E+02  3.37346011E+01  8.50177689E-02  7.06865311E+00
  34   34   34     Se   34  --   2.47987850E+02  3.39976384E+01  2.92004589E-01  7.00635006E+00
  35   35   35     Se   34  --   2.07787885E+02  3.34094151E+01 -3.11210993E-01  7.01039559E+00
  36   36   36     Se   34  --   2.17899744E+02  3.38758785E+01  3.97596059E-01  7.01491470E+00
  37   37   37     Se   34  --   2.00600895E+02  3.42318014E+01  5.40702064E-01  6.94132762E+00
  38   38   38     Se   34  --   2.05485294E+02  3.33628712E+01  2.28632183E-01  6.93054307E+00
  39   39   39     Se   34  --   2.53136589E+02  3.36042353E+01  4.69897735E-02  7.04731754E+00
  40   40   40     Zr   40  --   9.44890403E+01  3.61626990E+01 -4.43668645E-03  1.00389729E+01
  41   41   41     Zr   40  --   9.30948825E+01  3.62310286E+01  4.89778174E-02  1.00491040E+01
  42   42   42     Zr   40  --   9.35564197E+01  4.03432021E+01 -3.04345352E-01  1.00413769E+01
  43   43   43     Zr   40  --   9.19161938E+01  3.65012945E+01  9.08857492E-02  1.00468629E+01
  44   44   44     Zr   40  --   9.42524496E+01  3.70496757E+01 -2.79334841E-02  1.00391112E+01
  45   45   45     Zr   40  --   9.28151455E+01  3.93808497E+01 -1.71804575E-01  1.00485354E+01
  46    --   --    ??   --  --   2.32877373E-02  7.76989101E-05 -5.98012744E-02  7.77077404E-05
------------------------------------------------------------------------------------------------
  Sum                            8.01464576E+03  1.29909678E+03  1.06715609E-11  2.88000000E+02
```

critic2 took 11.9 s, reading the grids included, with 16 threads (Intel(R) Xeon(R) Processor).

Then they were found with those settings in the hybrid HSE06.

```
       N       E                     dE             d eps       ncg     rms          rms(c)
DAV:   1    -0.316109252407E+03   -0.31611E+03   -0.12394E+01  1216   0.996E+00    0.329E+00
DAV:   2    -0.316230756891E+03   -0.12150E+00   -0.54640E-01  1616   0.206E+00    0.293E+00
DAV:   3    -0.316230926334E+03   -0.16944E-03   -0.43154E-02  1520   0.551E-01    0.230E+00
DAV:   4    -0.316231424362E+03   -0.49803E-03   -0.19312E-02  1360   0.332E-01    0.179E+00
DAV:   5    -0.316235006288E+03   -0.35819E-02   -0.11265E-02  1504   0.264E-01    0.140E+00
DAV:   6    -0.316239220020E+03   -0.42137E-02   -0.42532E-03  1184   0.162E-01    0.108E+00
DAV:   7    -0.316241867718E+03   -0.26477E-02   -0.17019E-03   736   0.114E-01    0.834E-01
DAV:   8    -0.316243626287E+03   -0.17586E-02   -0.11073E-03   816   0.103E-01    0.644E-01
DAV:   9    -0.316244695689E+03   -0.10694E-02   -0.65727E-04   720   0.994E-02    0.497E-01
DAV:  10    -0.316245519261E+03   -0.82357E-03   -0.52528E-04   720   0.798E-02    0.385E-01
DAV:  11    -0.316246049497E+03   -0.53024E-03   -0.29761E-04   720   0.727E-02    0.299E-01
DAV:  12    -0.316246479679E+03   -0.43018E-03   -0.24857E-04   720   0.578E-02    0.234E-01
DAV:  13    -0.316246743278E+03   -0.26360E-03   -0.13945E-04   720   0.501E-02    0.183E-01
DAV:  14    -0.316246883457E+03   -0.14018E-03   -0.70907E-05   672   0.353E-02
   1 F= -.31624688E+03 E0= -.31624688E+03  d E =-.169464E-36
```

```
* Integrated atomic properties
# Integrable properties 1 to 4
# Id   cp   ncp   Name  Z   mult     Volume            Pop             Lap          electrons
  1    1    1      O    8   --   1.43026662E+02  9.59034606E+00  1.65465515E-01  7.64206346E+00
  2    2    2      O    8   --   1.41810999E+02  9.65671333E+00  2.71296578E-01  7.64187964E+00
  3    3    3      O    8   --   1.17966202E+02  9.77453806E+00  7.05016353E-02  7.64588648E+00
  4    4    4      Si   14  --   4.95867086E+01  1.17990958E+01 -2.78548114E-01  1.58328672E+00
  5    5    5      Si   14  --   5.01510418E+01  1.22123332E+01 -1.02446887E+00  1.58750800E+00
  6    6    6      Si   14  --   6.29380960E+01  1.19198306E+01 -1.29605168E-01  1.98301184E+00
  7    7    7      Si   14  --   5.07204682E+01  1.12604570E+01 -5.44920492E-01  1.59642073E+00
  8    8    8      Si   14  --   4.96447459E+01  1.12207172E+01  2.92323984E-01  1.58792080E+00
  9    9    9      Si   14  --   6.18192464E+01  1.17288944E+01 -2.84499811E-01  1.96206736E+00
  10   10   10     Si   14  --   4.98951079E+01  1.09626028E+01 -1.50043585E-01  1.59314295E+00
  11   11   11     Si   14  --   5.07034477E+01  1.17182318E+01 -6.42796289E-03  1.59683727E+00
  12   12   12     Si   14  --   6.38722183E+01  1.30562007E+01 -9.93226391E-01  1.97647553E+00
  13   13   13     Se   34  --   2.08313424E+02  3.36711218E+01 -1.45593428E-01  7.04747523E+00
  14   14   14     Se   34  --   3.06477072E+02  3.34082366E+01 -2.57156714E-01  7.05742887E+00
  15   15   15     Se   34  --   2.14613019E+02  3.34371112E+01  6.61144590E-01  7.05671137E+00
  16   16   16     Se   34  --   2.62681523E+02  3.37304471E+01  3.65376803E-01  7.02422901E+00
  17   17   17     Se   34  --   2.05806361E+02  3.35148829E+01 -2.93267006E-01  7.01387959E+00
  18   18   18     Se   34  --   2.21900277E+02  3.34017919E+01  3.14617422E-01  7.01592662E+00
  19   19   19     Se   34  --   2.00063613E+02  3.34034659E+01 -3.44351970E-02  6.93849625E+00
  20   20   20     Se   34  --   2.27213360E+02  3.34201138E+01 -4.03429515E-01  6.96091015E+00
  21   21   21     Se   34  --   2.67718343E+02  3.45704047E+01  7.54769446E-02  7.05909004E+00
  22   22   22     Se   34  --   2.63345167E+02  3.34875971E+01  1.31682326E-01  7.06990084E+00
  23   23   23     Se   34  --   2.79072802E+02  3.39049872E+01 -3.22284087E-01  7.05764101E+00
  24   24   24     Se   34  --   2.58922235E+02  3.34140087E+01 -8.04679212E-01  7.06004335E+00
  25   25   25     Se   34  --   3.37775766E+02  3.41250790E+01  1.42908411E-01  7.01531480E+00
  26   26   26     Se   34  --   3.08388541E+02  3.34123313E+01 -1.72193397E+00  7.02117606E+00
  27   27   27     Se   34  --   2.38621539E+02  3.40309513E+01  4.03394328E-01  7.01947117E+00
  28   28   28     Se   34  --   1.97835281E+02  3.49763951E+01  3.09455938E-01  6.95017949E+00
  29   29   29     Se   34  --   1.99039469E+02  3.41311195E+01  3.95372437E-01  6.93434705E+00
  30   30   30     Se   34  --   2.82685791E+02  5.48271442E+01  2.99547313E+00  7.05373691E+00
  31   31   31     Se   34  --   2.08786335E+02  3.99798534E+01 -1.40384739E-01  7.06554228E+00
  32   32   32     Se   34  --   3.22264708E+02  3.36235816E+01 -7.74343089E-02  7.05634039E+00
  33   33   33     Se   34  --   2.19569960E+02  3.37358263E+01  7.98199236E-02  7.06987343E+00
  34   34   34     Se   34  --   2.48068945E+02  3.39923348E+01  3.14461880E-01  7.00125086E+00
  35   35   35     Se   34  --   2.07788921E+02  3.34146463E+01 -2.53945170E-01  7.01566086E+00
  36   36   36     Se   34  --   2.17902619E+02  3.38772842E+01  3.84487911E-01  7.01648900E+00
  37   37   37     Se   34  --   2.00819708E+02  3.42481080E+01  4.88802098E-01  6.95739936E+00
  38   38   38     Se   34  --   2.05721358E+02  3.33784948E+01  2.55380049E-01  6.94592561E+00
  39   39   39     Se   34  --   2.53086457E+02  3.35954967E+01  4.32461925E-02  7.03891091E+00
  40   40   40     Zr   40  --   9.41477280E+01  3.61322096E+01 -1.10420283E-02  1.00089141E+01
  41   41   41     Zr   40  --   9.27339924E+01  3.61995331E+01  4.14064692E-02  1.00179768E+01
  42   42   42     Zr   40  --   9.32074300E+01  4.03133878E+01 -1.88777329E-01  1.00112908E+01
  43   43   43     Zr   40  --   9.15673406E+01  3.64704701E+01  1.47921558E-01  1.00161701E+01
  44   44   44     Zr   40  --   9.38998312E+01  3.70194060E+01 -3.66004603E-02  1.00087503E+01
  45   45   45     Zr   40  --   9.24480324E+01  3.93495522E+01 -1.87805723E-01  1.00169696E+01
  46    --   --    ??   --  --   2.38683837E-02  7.69275960E-05 -5.95068449E-02  7.69919025E-05
------------------------------------------------------------------------------------------------
  Sum                            8.01464576E+03  1.29909741E+03 -5.90327093E-12  2.88000000E+02
```

The error bar is the root of the sum of the squares of the two changes in each element's mean. It covers the settings and the choice between these two functionals, and not the choice of how to divide space.

| Element | First run (e) | Lighter settings (e) | HSE06 (e) | ± |
| --- | --- | --- | --- | --- |
| Zr | +1.958 | +1.956 | +1.987 | 0.031 |
| Si | +2.298 | +2.295 | +2.281 | 0.014 |
| Se | -1.018 | -1.017 | -1.019 | 0.002 |
| O | -1.649 | -1.642 | -1.643 | 0.007 |

Hirshfeld's rule divides space otherwise. It shares the density at each point among the atoms in proportion to their free, neutral densities, and usually gives smaller charges. Here it was applied to the smooth valence density of the first run.

```
* Integrated atomic properties
# Integrable properties 1 to 4
# Id   cp   ncp   Name  Z   mult     Volume            Pop             Lap          electrons
  1    1    1      O    8   --   7.30066486E+01  8.24860313E+00 -2.96745011E+00  6.25298195E+00
  2    2    2      O    8   --   7.23146267E+01  8.29881485E+00 -2.98235153E+00  6.25332210E+00
  3    3    3      O    8   --   6.36381345E+01  8.25700628E+00 -2.97795010E+00  6.25390532E+00
  4    4    4      Si   14  --   1.59660938E+02  1.34910330E+01  2.80298888E+00  3.70759530E+00
  5    5    5      Si   14  --   1.65623122E+02  1.35511388E+01  2.80237618E+00  3.70933311E+00
  6    6    6      Si   14  --   1.38138337E+02  1.41524048E+01  1.70733672E+00  3.80333544E+00
  7    7    7      Si   14  --   1.69102603E+02  1.35525312E+01  2.78853715E+00  3.71232251E+00
  8    8    8      Si   14  --   1.55052310E+02  1.36318900E+01  2.79850983E+00  3.71343516E+00
  9    9    9      Si   14  --   1.53655286E+02  1.35042942E+01  1.72112286E+00  3.80621858E+00
  10   10   10     Si   14  --   1.41646786E+02  1.39269080E+01  2.78613328E+00  3.70818011E+00
  11   11   11     Si   14  --   1.71585726E+02  1.35279831E+01  2.79405670E+00  3.70989819E+00
  12   12   12     Si   14  --   1.50373211E+02  1.36457102E+01  1.71289947E+00  3.80124109E+00
  13   13   13     Se   34  --   1.66924451E+02  3.66093026E+01 -1.09829807E+00  6.13630938E+00
  14   14   14     Se   34  --   2.46650925E+02  3.25190662E+01 -9.03665351E-01  6.09843422E+00
  15   15   15     Se   34  --   1.71686731E+02  3.34431289E+01 -1.09195038E+00  6.14713593E+00
  16   16   16     Se   34  --   2.12312422E+02  3.31952742E+01 -9.22333513E-01  6.10266373E+00
  17   17   17     Se   34  --   1.70710042E+02  3.49998754E+01 -1.04232770E+00  6.11479774E+00
  18   18   18     Se   34  --   1.84995282E+02  3.28854299E+01 -1.04112921E+00  6.13061832E+00
  19   19   19     Se   34  --   1.64902866E+02  3.29244869E+01 -1.07421817E+00  6.19247182E+00
  20   20   20     Se   34  --   1.90094786E+02  4.20372800E+01 -1.09982234E+00  6.20379125E+00
  21   21   21     Se   34  --   2.12274470E+02  3.39018579E+01 -9.10894782E-01  6.09579289E+00
  22   22   22     Se   34  --   2.13456326E+02  3.27272221E+01 -1.08623615E+00  6.14076682E+00
  23   23   23     Se   34  --   2.26237046E+02  3.53558258E+01 -8.96915592E-01  6.10217135E+00
  24   24   24     Se   34  --   2.08570403E+02  3.59269353E+01 -1.09080695E+00  6.14087967E+00
  25   25   25     Se   34  --   2.80549860E+02  3.27778378E+01 -9.04040235E-01  6.10049966E+00
  26   26   26     Se   34  --   2.56237364E+02  3.26573573E+01 -1.04135702E+00  6.12423761E+00
  27   27   27     Se   34  --   2.01381381E+02  3.46792267E+01 -1.02332025E+00  6.12177263E+00
  28   28   28     Se   34  --   1.65623972E+02  3.29949200E+01 -1.07867461E+00  6.20016996E+00
  29   29   29     Se   34  --   1.65711038E+02  3.47162916E+01 -1.06791982E+00  6.19262525E+00
  30   30   30     Se   34  --   2.21792242E+02  3.27638060E+01 -9.41392422E-01  6.08885223E+00
  31   31   31     Se   34  --   1.64247694E+02  3.34977384E+01 -1.13794877E+00  6.13818452E+00
  32   32   32     Se   34  --   2.52317999E+02  3.97318591E+01 -9.34194319E-01  6.09583713E+00
  33   33   33     Se   34  --   1.75914197E+02  3.33004297E+01 -1.08688488E+00  6.14743712E+00
  34   34   34     Se   34  --   2.03539390E+02  3.26407383E+01 -8.99512359E-01  6.08766241E+00
  35   35   35     Se   34  --   1.71070533E+02  3.36855145E+01 -1.08011146E+00  6.11588654E+00
  36   36   36     Se   34  --   1.81615853E+02  3.42384664E+01 -1.01981522E+00  6.12690798E+00
  37   37   37     Se   34  --   1.65600332E+02  3.42291090E+01 -1.08503247E+00  6.20076767E+00
  38   38   38     Se   34  --   1.69184476E+02  3.26226432E+01 -1.08032812E+00  6.19169737E+00
  39   39   39     Se   34  --   2.08763646E+02  3.25044133E+01 -8.85513849E-01  6.08580978E+00
  40   40   40     Zr   40  --   1.80178461E+02  3.87223855E+01  2.43462088E+00  1.16495836E+01
  41   41   41     Zr   40  --   1.73595748E+02  4.44662561E+01  2.41054634E+00  1.16623428E+01
  42   42   42     Zr   40  --   1.74627771E+02  3.85180567E+01  2.44811508E+00  1.16540313E+01
  43   43   43     Zr   40  --   1.73529663E+02  6.41903979E+01  2.41841411E+00  1.16653654E+01
  44   44   44     Zr   40  --   1.75700813E+02  3.84599120E+01  2.42903841E+00  1.16503663E+01
  45   45   45     Zr   40  --   1.70849850E+02  3.87840972E+01  2.39769985E+00  1.16623611E+01
------------------------------------------------------------------------------------------------
  Sum                            8.01464576E+03  1.33449546E+03 -2.82698576E-09  2.88000000E+02
```

critic2 took 20.1 s, reading the grids included, with 16 threads (AMD EPYC).

| Element | Valence | Mean N | Hirshfeld charge (e) | Bader charge (e) |
| --- | --- | --- | --- | --- |
| Zr | 12 | 11.657 | +0.343 | +1.958 |
| Si | 4 | 3.741 | +0.259 | +2.298 |
| Se | 6 | 6.134 | -0.134 | -1.018 |
| O | 6 | 6.253 | -0.253 | -1.649 |

The nominal charges are oxidation states that were assumed with the composition, and not calculated, so they need not be this structure's. Against them the mean Bader charges are Zr +1.96 for +4 (49%), Si +2.30 for +4 (57%), Se -1.02 for -2 (51%) and O -1.65 for -2 (82%).

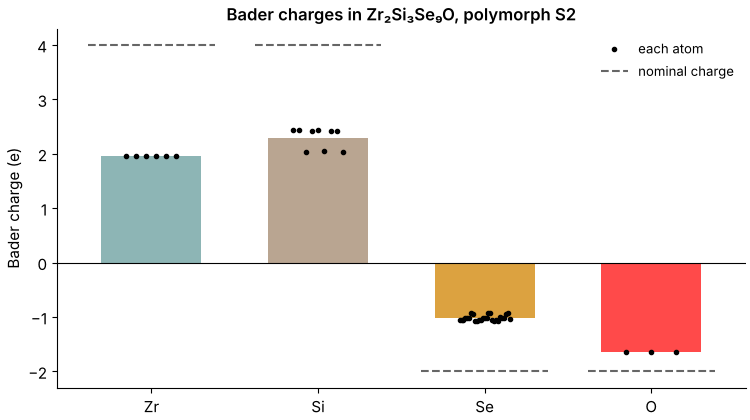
The Bader charge of each atom (dots) and each element's mean (bars), with the assumed nominal charges (dashed).

Neighbours are pairs with no third atom in the sphere that they span, and within 1.2 times either atom's nearest distance, with each distance scaled by the two covalent radii. A contact with under a fifth of the density of the densest one between the same elements is left out, as is one whose line dips twice. Along each pair's straight line the density of all electrons was interpolated, and its least value found. That lies close to the bond critical point of an unbent bond. It is low where closed shells touch, and higher where electrons are shared. Its place divides the distance into two radii.

| Pair | Distance (Å) | In the cell | Least density (e/Å³) | First radius (Å) | Second radius (Å) |
| --- | --- | --- | --- | --- | --- |
| Si2–O2 | 1.624 | 1 | 1.032 | 0.68 | 0.94 |
| Si1–O1 | 1.626 | 1 | 1.028 | 0.68 | 0.94 |
| Si4–O2 | 1.628 | 1 | 1.018 | 0.68 | 0.94 |
| Si7–O3 | 1.629 | 1 | 1.021 | 0.68 | 0.94 |
| Si8–O1 | 1.631 | 1 | 1.014 | 0.69 | 0.95 |
| Si5–O3 | 1.632 | 1 | 1.010 | 0.69 | 0.95 |
| Si3–Se5 | 2.260 | 1 | 0.651 | 0.81 | 1.45 |
| Si5–Se12 | 2.263 | 1 | 0.657 | 0.84 | 1.43 |
| Si6–Se15 | 2.264 | 1 | 0.648 | 0.84 | 1.43 |
| Si4–Se10 | 2.265 | 1 | 0.655 | 0.84 | 1.43 |
| Si8–Se21 | 2.268 | 1 | 0.653 | 0.84 | 1.43 |
| Si9–Se24 | 2.272 | 1 | 0.642 | 0.84 | 1.43 |
| Si1–Se1 | 2.273 | 1 | 0.652 | 0.82 | 1.45 |
| Si9–Se23 | 2.274 | 1 | 0.629 | 0.82 | 1.46 |
| Si6–Se14 | 2.275 | 1 | 0.629 | 0.82 | 1.46 |
| Si2–Se3 | 2.281 | 1 | 0.646 | 0.84 | 1.44 |
| Si7–Se19 | 2.281 | 1 | 0.641 | 0.82 | 1.46 |
| Si3–Se6 | 2.284 | 1 | 0.620 | 0.82 | 1.46 |
| Si1–Se9 | 2.294 | 2 | 0.630 | 0.83 | 1.47 |
| Si7–Se27 | 2.295 | 2 | 0.630 | 0.83 | 1.47 |
| Si2–Se2 | 2.296 | 2 | 0.628 | 0.83 | 1.47 |
| Si4–Se18 | 2.296 | 2 | 0.629 | 0.83 | 1.47 |
| Si5–Se11 | 2.296 | 2 | 0.628 | 0.83 | 1.47 |
| Si8–Se20 | 2.300 | 2 | 0.624 | 0.83 | 1.47 |
| Si3–Se22 | 2.306 | 2 | 0.610 | 0.85 | 1.45 |
| Si6–Se4 | 2.306 | 2 | 0.610 | 0.85 | 1.45 |
| Si9–Se13 | 2.311 | 2 | 0.607 | 0.86 | 1.46 |
| Zr4–Se16 | 2.643 | 1 | 0.438 | 1.27 | 1.37 |
| Zr4–Se16 | 2.644 | 1 | 0.437 | 1.27 | 1.37 |
| Zr6–Se25 | 2.651 | 2 | 0.431 | 1.25 | 1.41 |
| Zr2–Se8 | 2.652 | 2 | 0.431 | 1.25 | 1.41 |
| Zr1–Se7 | 2.657 | 1 | 0.428 | 1.25 | 1.41 |
| Zr3–Se17 | 2.657 | 1 | 0.429 | 1.25 | 1.41 |
| Zr1–Se7 | 2.658 | 1 | 0.428 | 1.25 | 1.41 |
| Zr3–Se17 | 2.659 | 1 | 0.427 | 1.25 | 1.41 |
| Zr5–Se26 | 2.671 | 1 | 0.416 | 1.26 | 1.42 |
| Zr5–Se26 | 2.672 | 1 | 0.416 | 1.26 | 1.42 |
| Zr6–Se26 | 2.767 | 1 | 0.345 | 1.30 | 1.47 |
| Zr5–Se25 | 2.773 | 1 | 0.344 | 1.30 | 1.47 |
| Zr5–Se1 | 2.782 | 1 | 0.330 | 1.31 | 1.47 |
| Zr5–Se1 | 2.783 | 1 | 0.330 | 1.31 | 1.47 |
| Zr2–Se7 | 2.788 | 1 | 0.330 | 1.31 | 1.48 |
| Zr4–Se17 | 2.790 | 1 | 0.329 | 1.31 | 1.48 |
| Zr3–Se19 | 2.791 | 2 | 0.322 | 1.31 | 1.48 |
| Zr3–Se16 | 2.792 | 1 | 0.330 | 1.31 | 1.48 |
| Zr1–Se3 | 2.795 | 2 | 0.321 | 1.31 | 1.48 |
| Zr6–Se23 | 2.799 | 1 | 0.333 | 1.32 | 1.48 |
| Zr3–Se12 | 2.800 | 1 | 0.319 | 1.32 | 1.48 |
| Zr6–Se23 | 2.800 | 1 | 0.333 | 1.32 | 1.48 |
| Zr3–Se12 | 2.803 | 1 | 0.317 | 1.32 | 1.49 |
| Zr1–Se10 | 2.810 | 1 | 0.313 | 1.32 | 1.49 |
| Zr1–Se10 | 2.811 | 1 | 0.313 | 1.32 | 1.49 |
| Zr1–Se8 | 2.813 | 1 | 0.318 | 1.32 | 1.49 |
| Zr2–Se6 | 2.814 | 1 | 0.324 | 1.32 | 1.49 |
| Zr4–Se14 | 2.814 | 1 | 0.323 | 1.32 | 1.49 |
| Zr2–Se6 | 2.815 | 1 | 0.323 | 1.32 | 1.49 |
| Zr4–Se14 | 2.815 | 1 | 0.323 | 1.32 | 1.49 |
| Zr5–Se21 | 2.829 | 2 | 0.302 | 1.33 | 1.50 |
| Zr2–Se5 | 2.835 | 2 | 0.308 | 1.33 | 1.50 |
| Zr4–Se15 | 2.836 | 1 | 0.307 | 1.33 | 1.50 |
| Zr4–Se15 | 2.837 | 1 | 0.306 | 1.33 | 1.50 |
| Zr6–Se24 | 2.863 | 1 | 0.292 | 1.35 | 1.52 |
| Zr6–Se24 | 2.867 | 1 | 0.290 | 1.32 | 1.55 |
| Zr1–Zr1 | 3.583 | 1 | 0.120 | 1.79 | 1.79 |
| Zr2–Zr2 | 3.583 | 1 | 0.119 | 1.79 | 1.79 |
| Zr3–Zr3 | 3.583 | 1 | 0.121 | 1.79 | 1.79 |
| Zr4–Zr4 | 3.583 | 1 | 0.121 | 1.79 | 1.79 |
| Zr5–Zr5 | 3.583 | 1 | 0.117 | 1.79 | 1.79 |
| Zr6–Zr6 | 3.583 | 1 | 0.118 | 1.79 | 1.79 |

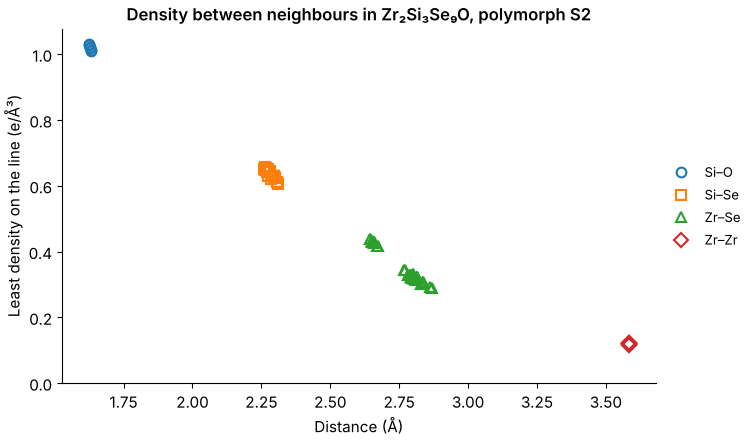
The least electron density on the straight line between each pair of neighbours, against their distance.

This is the density in e/Å³ along the densest contact of each pair of elements, against the share of the way from the first atom to the second.

| Share | Si–O, 1.62 Å | Si–Se, 2.26 Å | Zr–Se, 2.64 Å | Zr–Zr, 3.58 Å |
| --- | --- | --- | --- | --- |
| 0.15 | 35.3 | 12.3 | 11.6 | 4.84 |
| 0.20 | 14.5 | 3.35 | 5.09 | 2.23 |
| 0.25 | 5.73 | 1.18 | 3.02 | 0.865 |
| 0.30 | 2.43 | 0.729 | 1.65 | 0.344 |
| 0.35 | 1.33 | 0.658 | 0.902 | 0.182 |
| 0.40 | 1.04 | 0.663 | 0.562 | 0.135 |
| 0.45 | 1.07 | 0.688 | 0.448 | 0.123 |
| 0.50 | 1.25 | 0.736 | 0.447 | 0.121 |
| 0.55 | 1.56 | 0.815 | 0.511 | 0.123 |
| 0.60 | 2.01 | 0.935 | 0.635 | 0.135 |
| 0.65 | 2.63 | 1.13 | 0.821 | 0.182 |
| 0.70 | 3.5 | 1.56 | 1.1 | 0.344 |
| 0.75 | 4.61 | 3.05 | 1.71 | 0.865 |
| 0.80 | 5.94 | 9.19 | 4.23 | 2.23 |
| 0.85 | 8.08 | 33.1 | 17.3 | 4.84 |

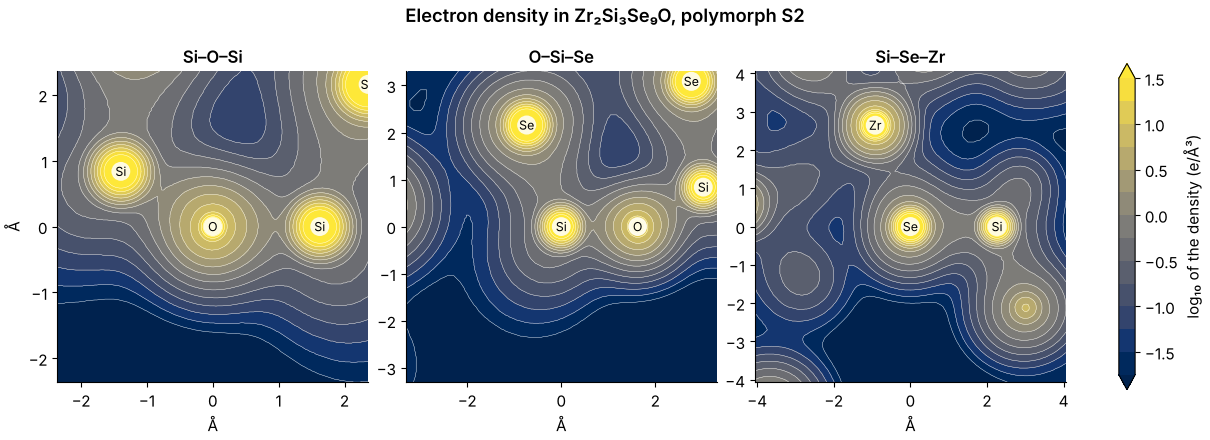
The density of all electrons in planes through Si–O–Si, O–Si–Se and Si–Se–Zr, with contours a quarter of a decade apart. Atoms within 0.35 Å of a plane are labelled.

The electron localisation function, ELF, is near 1 where electrons pair, 0.5 in a uniform gas, and near 0 between closed shells. It was found from the smooth valence orbitals on a grid of 24×90×140 points, so it is only qualitative near a nucleus, and means nothing inside the cores. These are its values along the same lines.

| Share | Si–O | Si–Se | Zr–Se | Zr–Zr |
| --- | --- | --- | --- | --- |
| 0.25 | 0.28 | 0.77 | 0.86 | 0.51 |
| 0.30 | 0.45 | 0.86 | 0.76 | 0.16 |
| 0.35 | 0.62 | 0.90 | 0.51 | 0.07 |
| 0.40 | 0.73 | 0.91 | 0.32 | 0.08 |
| 0.45 | 0.79 | 0.90 | 0.33 | 0.13 |
| 0.50 | 0.83 | 0.89 | 0.52 | 0.16 |
| 0.55 | 0.85 | 0.87 | 0.73 | 0.14 |
| 0.60 | 0.85 | 0.85 | 0.84 | 0.08 |
| 0.65 | 0.84 | 0.82 | 0.86 | 0.07 |
| 0.70 | 0.81 | 0.77 | 0.86 | 0.16 |
| 0.75 | 0.75 | 0.69 | 0.82 | 0.51 |

| Pair | Mean ELF where the density is least |
| --- | --- |
| Si–O | 0.76 |
| Si–Se | 0.90 |
| Zr–Se | 0.36 |
| Zr–Zr | 0.16 |

Only the outer shell of Si counts in this ELF, which raises it beside that element even where a bond is ionic. A high value there doesn't show covalent bonding.

Its maxima above 0.6 that lie over 0.45 Å from every nucleus mark bonding pairs, lone pairs, or the closed outer shell of an anion or a cation. One this close to a heavy atom can lie inside its core. In a void with almost no density the function is unreliable. Those over 0.5 Å beyond the nearest atom's covalent radius aren't listed. This is the highest beside each site.

| Nearest site | ELF | Fractional position | Distance (Å) | Next nearest | Its distance (Å) |
| --- | --- | --- | --- | --- | --- |
| Se2 | 0.94 | 0.667 0.344 0.271 | 0.91 | Si2 | 2.71 |
| Se12 | 0.94 | 0.458 0.933 0.443 | 0.91 | Si5 | 2.72 |
| Se11 | 0.94 | 0.042 0.100 0.521 | 0.89 | Si5 | 2.66 |
| Se27 | 0.94 | 0.875 0.756 0.736 | 0.90 | Si7 | 2.75 |
| Se9 | 0.94 | 0.667 0.378 0.043 | 0.86 | Si1 | 2.64 |
| Se10 | 0.94 | 0.958 0.933 0.114 | 0.96 | Si4 | 2.66 |
| Se18 | 0.94 | 0.417 0.878 0.250 | 0.87 | Si4 | 2.67 |
| Se21 | 0.94 | 0.333 0.656 0.800 | 0.85 | Si8 | 2.63 |
| Se20 | 0.94 | 0.875 0.800 0.907 | 0.92 | Si8 | 2.71 |
| Se13 | 0.94 | 0.125 0.244 0.464 | 0.89 | Si9 | 2.72 |
| Se22 | 0.94 | 0.000 0.044 0.700 | 0.91 | Si3 | 2.66 |
| Se4 | 0.94 | 0.208 0.422 0.193 | 0.92 | Si6 | 2.72 |
| Se15 | 0.94 | 0.750 0.489 0.357 | 0.91 | Si6 | 2.93 |
| Se1 | 0.94 | 0.167 0.333 0.900 | 0.91 | Si1 | 2.76 |
| Se3 | 0.94 | 0.125 0.300 0.129 | 0.91 | Si2 | 2.71 |
| Se5 | 0.94 | 0.625 0.233 0.864 | 0.94 | Si3 | 2.86 |
| Se14 | 0.94 | 0.875 0.733 0.193 | 0.93 | Si6 | 2.90 |
| Se24 | 0.94 | 0.625 0.244 0.636 | 0.81 | Si9 | 2.82 |
| Se6 | 0.93 | 0.458 0.900 0.821 | 0.83 | Si3 | 2.76 |
| Se19 | 0.93 | 0.333 0.667 0.600 | 0.84 | Si7 | 2.63 |
| Se23 | 0.93 | 0.750 0.533 0.529 | 0.82 | Si9 | 2.80 |
| Si7 | 0.92 | 0.208 0.822 0.679 | 0.89 | Se27 | 1.41 |
| Si2 | 0.91 | 0.917 0.244 0.257 | 0.93 | Se2 | 1.36 |
| Se7 | 0.91 | 0.125 0.244 0.993 | 0.90 | Zr1 | 3.13 |
| Si4 | 0.91 | 0.792 0.978 0.236 | 0.87 | Se18 | 1.43 |
| Si5 | 0.91 | 0.708 0.022 0.564 | 0.95 | Se11 | 1.36 |
| Si1 | 0.91 | 0.417 0.467 0.007 | 0.90 | Se9 | 1.41 |
| Se16 | 0.91 | 0.917 0.856 0.357 | 0.87 | Se18 | 2.98 |
| Si8 | 0.91 | 0.542 0.700 0.929 | 0.95 | Se20 | 1.36 |
| Se26 | 0.91 | 0.125 0.300 0.757 | 0.89 | Se22 | 3.14 |
| Se8 | 0.91 | 0.458 0.922 0.007 | 0.93 | Zr2 | 3.25 |
| Se17 | 0.91 | 0.292 0.578 0.457 | 0.95 | Se23 | 3.06 |
| Se25 | 0.91 | 0.792 0.600 0.693 | 0.82 | Zr6 | 3.11 |
| Si6 | 0.90 | 0.958 0.522 0.214 | 0.92 | Se4 | 1.39 |
| Si9 | 0.90 | 0.875 0.333 0.507 | 0.93 | Se13 | 1.39 |
| Si3 | 0.90 | 0.333 0.089 0.764 | 0.92 | Se22 | 1.39 |
| Zr5 | 0.89 | 0.625 0.489 0.821 | 0.60 | Se21 | 2.26 |
| Zr1 | 0.89 | 0.667 0.111 0.093 | 0.60 | Se10 | 2.28 |
| Zr3 | 0.89 | 0.875 0.767 0.464 | 0.58 | Se16 | 2.21 |
| Zr4 | 0.89 | 0.333 0.678 0.350 | 0.57 | Se17 | 2.22 |
| Zr6 | 0.88 | 0.333 0.422 0.636 | 0.60 | Se24 | 2.31 |
| Zr2 | 0.88 | 0.042 0.067 0.936 | 0.57 | Se7 | 2.23 |
| O1 | 0.88 | 0.292 0.600 0.993 | 0.62 | Si1 | 1.89 |
| O2 | 0.87 | 0.042 0.111 0.279 | 0.65 | Si2 | 1.85 |
| O3 | 0.87 | 0.417 0.944 0.643 | 0.58 | Si7 | 1.81 |

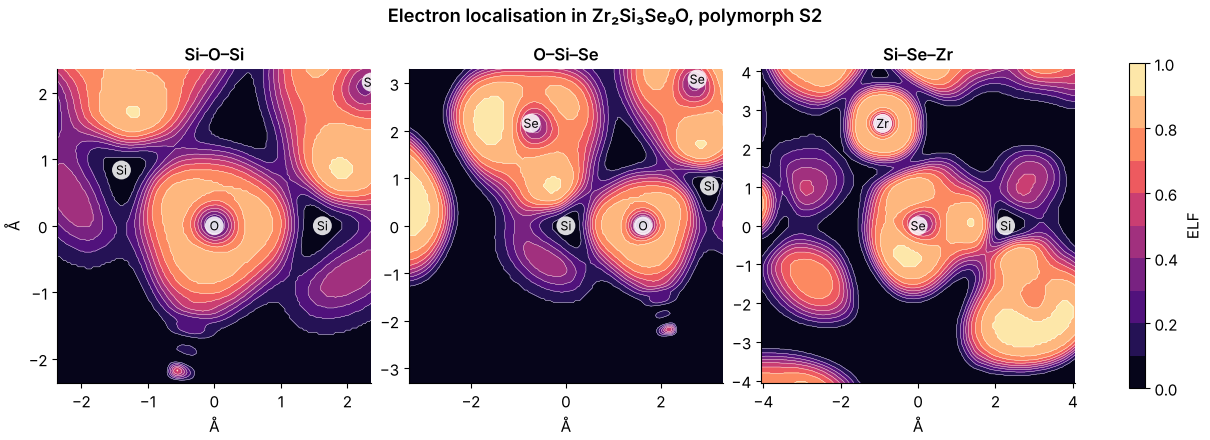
The electron localisation function of the valence electrons in planes through Si–O–Si, O–Si–Se and Si–Se–Zr. Atoms within 0.35 Å of a plane are labelled, and values inside their cores mean nothing. Any specks or ragged edges where the density is low are numerical noise.

VASP averages an electron's electrostatic energy in the smooth density over a small sphere round each nucleus. Between atoms of one element, a lower energy tends to bind the core electrons more tightly. It isn't a core level, which also feels exchange and correlation, and the true shape of the atom's own shells inside its sphere. So calculated core levels can split by more or less. These are VASP's values in eV, with the atoms in order of atomic number.

```
 average (electrostatic) potential at core
       1-122.7680       2-122.7620       3-122.8031       4 -90.7920       5 -90.8182
       6 -90.4605       7 -90.7157       8 -90.7395       9 -90.4846      10 -90.8349
      11 -90.7583      12 -90.5330      13 -59.5179      14 -59.6802      15 -59.5480
      16 -59.6113      17 -59.3048      18 -59.4240      19 -58.9913      20 -58.8867
      21 -59.6658      22 -59.3848      23 -59.5614      24 -59.3507      25 -59.6357
      26 -59.3967      27 -59.3284      28 -58.8974      29 -58.9374      30 -59.6003
      31 -59.5661      32 -59.6068      33 -59.3642      34 -59.5764      35 -59.4403
      36 -59.3310      37 -58.9227      38 -58.9861      39 -59.6691      40-112.0645
      41-111.8921      42-111.9917      43-111.8680      44-112.0579      45-111.9097
```

| Site | Energy at the core (eV) | Below the element's mean (eV) | Madelung potential of the Bader charges (V) | Of the nominal charges (V) |
| --- | --- | --- | --- | --- |
| Zr1 | -112.064 | +0.10 | -13.44 | -27.48 |
| Zr2 | -111.892 | -0.07 | -13.00 | -26.94 |
| Zr3 | -111.992 | +0.03 | -13.51 | -27.69 |
| Zr4 | -111.868 | -0.10 | -13.21 | -27.39 |
| Zr5 | -112.058 | +0.09 | -12.91 | -26.79 |
| Zr6 | -111.910 | -0.05 | -12.71 | -26.56 |
| Si1 | -90.792 | +0.11 | -21.79 | -33.78 |
| Si2 | -90.818 | +0.14 | -21.94 | -33.64 |
| Si3 | -90.460 | -0.22 | -15.10 | -29.35 |
| Si4 | -90.716 | +0.03 | -21.87 | -33.43 |
| Si5 | -90.740 | +0.06 | -21.55 | -32.80 |
| Si6 | -90.485 | -0.20 | -15.43 | -29.95 |
| Si7 | -90.835 | +0.15 | -21.00 | -32.33 |
| Si8 | -90.758 | +0.08 | -21.62 | -33.37 |
| Si9 | -90.533 | -0.15 | -16.26 | -31.90 |
| Se1 | -59.518 | +0.14 | +12.13 | +22.29 |
| Se2 | -59.680 | +0.30 | +10.24 | +18.47 |
| Se3 | -59.548 | +0.17 | +11.86 | +22.07 |
| Se4 | -59.611 | +0.23 | +10.12 | +19.62 |
| Se5 | -59.305 | -0.07 | +10.76 | +20.93 |
| Se6 | -59.424 | +0.05 | +10.88 | +21.64 |
| Se7 | -58.991 | -0.39 | +8.68 | +17.73 |
| Se8 | -58.887 | -0.49 | +8.35 | +17.44 |
| Se9 | -59.666 | +0.29 | +10.15 | +17.81 |
| Se10 | -59.385 | +0.01 | +12.00 | +22.44 |
| Se11 | -59.561 | +0.18 | +10.39 | +18.92 |
| Se12 | -59.351 | -0.03 | +12.04 | +22.57 |
| Se13 | -59.636 | +0.26 | +8.76 | +17.28 |
| Se14 | -59.397 | +0.02 | +11.06 | +21.97 |
| Se15 | -59.328 | -0.05 | +10.31 | +20.07 |
| Se16 | -58.897 | -0.48 | +8.13 | +17.10 |
| Se17 | -58.937 | -0.44 | +8.08 | +16.90 |
| Se18 | -59.600 | +0.22 | +10.10 | +18.37 |
| Se19 | -59.566 | +0.19 | +12.63 | +23.41 |
| Se20 | -59.607 | +0.23 | +10.11 | +18.19 |
| Se21 | -59.364 | -0.01 | +12.33 | +22.44 |
| Se22 | -59.576 | +0.20 | +9.95 | +20.64 |
| Se23 | -59.440 | +0.06 | +10.72 | +20.90 |
| Se24 | -59.331 | -0.05 | +10.11 | +19.97 |
| Se25 | -58.923 | -0.45 | +9.62 | +19.34 |
| Se26 | -58.986 | -0.39 | +9.15 | +18.80 |
| Se27 | -59.669 | +0.29 | +10.85 | +19.41 |
| O1 | -122.768 | -0.01 | +26.99 | +41.42 |
| O2 | -122.762 | -0.02 | +26.64 | +41.02 |
| O3 | -122.803 | +0.03 | +27.37 | +42.28 |

The Madelung potentials are Ewald sums over point charges at the other nuclei. A higher one binds electrons more tightly, but it leaves out the atom's own charge and the shapes of its neighbours, so it need not follow small shifts. Their energy, E = ½ Σ qV, is -10.94 eV per atom with the Bader charges and -34.85 with the nominal ones.

## Thermal expansion and heat capacity of polymorph S2

The phonons here are calculated in the learned interatomic potential that was used for the structure search.

A harmonic crystal doesn't expand. A real one does because its frequencies change with strain, so that straining it can lower the phonons' free energy at the cost of some elastic energy. Two routes are taken. The first expands to first order about the static structure, which gives every direction. The second finds the least of the free energy over several volumes, which also gives the bulk modulus against temperature, but it keeps the static shape of the cell at each volume. Neither includes the change of frequency that the phonons' own amplitudes bring.

### Polymorph S2

The structure (Cm, 45 atoms) was taken from DFT and relaxed again in the learned potential, since phonons need a structure at rest in the forces that are used. Its volume went from 26.392 to 25.802 Å³ per atom, a change of −2.2%, and the furthest that an atom moved within the cell was 0.049 Å. The conventional cell is then a = 29.603, b = 3.540 and c = 22.162 Å, with α = 90.0°, β = 90.6° and γ = 90.0°.

The force constants come from moving each of the 45 atoms of the primitive cell by ±0.02 Å along three axes, in a supercell of 1260 atoms. On a mesh of 22×6×4 wave vectors, which avoids Γ, the frequencies reach 33.13 THz and average 6.87 THz. The lowest is 0.09 THz, so none is imaginary.

The mesh's modes are spread as follows, per atom of the crystal. Each mode is divided among the elements by their shares of its kinetic energy.

| Frequency (THz) | All | O | Si | Se | Zr |
| --- | --- | --- | --- | --- | --- |
| 0.00 to 1.10 | 0.0663 | 0.0010 | 0.0054 | 0.0488 | 0.0112 |
| 1.10 to 2.21 | 0.2891 | 0.0075 | 0.0155 | 0.2330 | 0.0332 |
| 2.21 to 3.31 | 0.4177 | 0.0110 | 0.0304 | 0.3020 | 0.0743 |
| 3.31 to 4.42 | 0.4218 | 0.0088 | 0.0288 | 0.3484 | 0.0358 |
| 4.42 to 5.52 | 0.4657 | 0.0047 | 0.0190 | 0.4050 | 0.0370 |
| 5.52 to 6.63 | 0.2786 | 0.0153 | 0.0039 | 0.1776 | 0.0818 |
| 6.63 to 7.73 | 0.2713 | 0.0331 | 0.0022 | 0.1504 | 0.0856 |
| 7.73 to 8.83 | 0.0561 | 0.0011 | 0.0006 | 0.0162 | 0.0382 |
| 8.83 to 9.94 | 0.1333 | 0.0487 | 0.0387 | 0.0455 | 0.0004 |
| 9.94 to 11.04 | 0.0040 | 0.0000 | 0.0032 | 0.0009 | 0.0000 |
| 11.04 to 12.15 | 0.0737 | 0.0004 | 0.0582 | 0.0148 | 0.0003 |
| 12.15 to 13.25 | 0.1971 | 0.0021 | 0.1594 | 0.0339 | 0.0017 |
| 13.25 to 14.36 | 0.1302 | 0.0024 | 0.1128 | 0.0147 | 0.0003 |
| 14.36 to 15.46 | 0.0503 | 0.0017 | 0.0418 | 0.0066 | 0.0002 |
| 15.46 to 16.57 | 0.0114 | 0.0002 | 0.0097 | 0.0015 | 0.0000 |
| 19.88 to 20.98 | 0.0667 | 0.0094 | 0.0565 | 0.0007 | 0.0000 |
| 30.92 to 32.03 | 0.0444 | 0.0354 | 0.0091 | 0.0000 | 0.0000 |
| 32.03 to 33.13 | 0.0222 | 0.0174 | 0.0048 | 0.0000 | 0.0000 |

#### Heat capacity and entropy

With x = hν/kT, a mode adds k·x²eˣ/(eˣ − 1)² to the heat capacity, k[x/(eˣ − 1) − ln(1 − e⁻ˣ)] to the entropy, and hν/2 + kT ln(1 − e⁻ˣ) to the free energy. These are averaged over the mesh, and given per atom. The mean square frequency is 79.04 THz², which corresponds to a Debye temperature of (h/k)·√(5⟨ν²⟩/3) = 551 K.

| T (K) | Free energy (meV) | Energy (meV) | Entropy (k) | Cv (k) | Cv (J/(g K)) |
| --- | --- | --- | --- | --- | --- |
| 0 | 42.60 | 42.60 | 0.0000 | 0.0000 | 0.0000 |
| 30 | 42.46 | 42.92 | 0.1751 | 0.3627 | 0.0455 |
| 40 | 42.26 | 43.32 | 0.3101 | 0.5885 | 0.0739 |
| 50 | 41.92 | 43.93 | 0.4658 | 0.8132 | 0.1021 |
| 75 | 40.46 | 46.22 | 0.8910 | 1.2946 | 0.1625 |
| 100 | 38.09 | 49.41 | 1.3147 | 1.6490 | 0.2070 |
| 125 | 34.82 | 53.26 | 1.7121 | 1.9094 | 0.2397 |
| 150 | 30.73 | 57.59 | 2.0783 | 2.1045 | 0.2642 |
| 200 | 20.35 | 67.28 | 2.7232 | 2.3696 | 0.2975 |
| 250 | 7.40 | 77.87 | 3.2710 | 2.5346 | 0.3182 |
| 300 | −7.73 | 89.04 | 3.7434 | 2.6435 | 0.3319 |
| 350 | −24.77 | 100.60 | 4.1569 | 2.7190 | 0.3413 |
| 400 | −43.49 | 112.44 | 4.5237 | 2.7733 | 0.3482 |
| 450 | −63.70 | 124.48 | 4.8528 | 2.8137 | 0.3532 |
| 500 | −85.26 | 136.68 | 5.1509 | 2.8444 | 0.3571 |
| 600 | −131.96 | 161.39 | 5.6736 | 2.8872 | 0.3625 |
| 700 | −182.83 | 186.39 | 6.1208 | 2.9147 | 0.3659 |
| 800 | −237.29 | 211.59 | 6.5113 | 2.9334 | 0.3683 |
| 900 | −294.92 | 236.93 | 6.8577 | 2.9466 | 0.3699 |
| 1000 | −355.38 | 262.37 | 7.1686 | 2.9563 | 0.3711 |

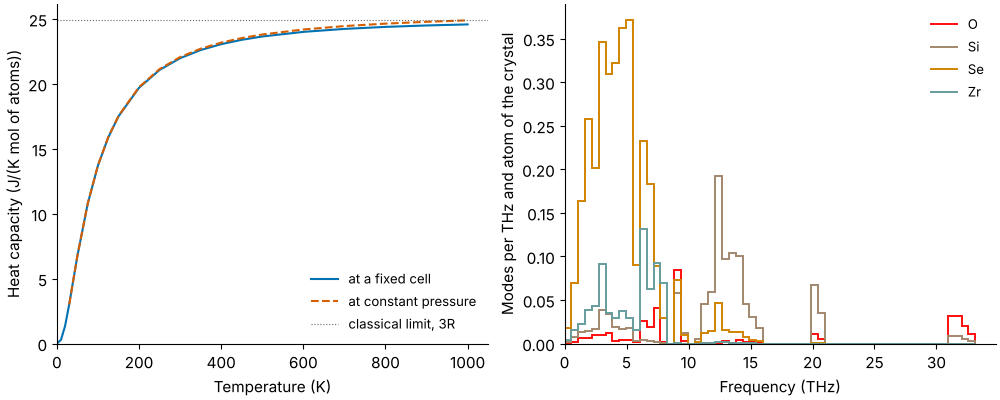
The lattice's heat capacity in S2 (left), and the density of the phonons from which it comes, divided among the elements by their shares of each mode's kinetic energy (right).

#### Stiffness

The cell was strained by ±0.6% in each of the six Voigt directions, with shears as engineering strains, and its atoms were relaxed each time. x, y and z are the Cartesian axes in which the conventional cell's unit vectors are a = (0.000, 1.000, 0.000), b = (−1.000, 0.000, 0.000), c = (0.000, −0.010, 1.000). Stresses are in GPa, and positive in tension.

| Strain | xx | yy | zz | yz | xz | xy | Energy (meV/atom) | Largest shift (Å) |
| --- | --- | --- | --- | --- | --- | --- | --- | --- |
| +xx | 0.810 | 0.042 | 0.048 | −0.001 | 0.000 | 0.000 | 0.396 | 0.011 |
| −xx | −0.834 | −0.042 | −0.050 | 0.001 | 0.000 | 0.000 | 0.404 | 0.011 |
| +yy | 0.040 | 0.114 | 0.053 | −0.005 | 0.000 | 0.000 | 0.056 | 0.031 |
| −yy | −0.045 | −0.126 | −0.054 | 0.003 | 0.000 | 0.000 | 0.060 | 0.030 |
| +zz | 0.045 | 0.049 | 0.139 | 0.012 | 0.000 | 0.000 | 0.069 | 0.054 |
| −zz | −0.052 | −0.059 | −0.157 | −0.015 | 0.000 | 0.000 | 0.074 | 0.053 |
| +yz | −0.002 | −0.005 | 0.013 | 0.042 | 0.000 | 0.000 | 0.023 | 0.018 |
| −yz | 0.000 | 0.003 | −0.015 | −0.040 | 0.000 | 0.000 | 0.023 | 0.019 |
| +xz | 0.001 | −0.002 | −0.003 | 0.000 | 0.069 | −0.005 | 0.037 | 0.040 |
| −xz | 0.001 | −0.002 | −0.003 | 0.000 | −0.069 | 0.005 | 0.037 | 0.040 |
| +xy | 0.000 | −0.001 | 0.000 | 0.000 | −0.005 | 0.037 | 0.021 | 0.030 |
| −xy | 0.000 | −0.001 | 0.000 | 0.000 | 0.005 | −0.037 | 0.021 | 0.030 |

Each column of the stiffness is the difference between two such stresses over 0.012. So C₁₁ = (0.810 − (−0.834))/0.012 = 137.0 GPa. Making the matrix symmetric and giving it the relaxed structure's symmetry changes no entry by more than 0.1 GPa.

| C (GPa) | xx | yy | zz | yz | xz | xy |
| --- | --- | --- | --- | --- | --- | --- |
| xx | 137.0 | 7.1 | 8.1 | −0.1 | 0.0 | 0.0 |
| yy | 7.1 | 20.0 | 9.0 | −0.7 | 0.0 | 0.0 |
| zz | 8.1 | 9.0 | 24.6 | 2.3 | 0.0 | 0.0 |
| yz | −0.1 | −0.7 | 2.3 | 6.8 | 0.0 | 0.0 |
| xz | 0.0 | 0.0 | 0.0 | 0.0 | 11.5 | −0.8 |
| xy | 0.0 | 0.0 | 0.0 | 0.0 | −0.8 | 6.2 |

Its least eigenvalue is 6.1 GPa, so it resists every strain. Its inverse is the compliance S, and one over the sum of S's upper left nine entries is the static bulk modulus under even pressure, 14.9 GPa.

#### Grüneisen parameters

The force constants were calculated again in each of the twelve strained cells. A mode with eigenvector e and angular frequency ω then has γᵢ = −⟨e|∂D/∂εᵢ|e⟩/(2ω²) = −∂ln ω/∂εᵢ, where D is the dynamical matrix, and its volume parameter is the mean of γ along x, y and z. The optical modes at Γ are these. Each tensor is given the relaxed structure's symmetry, since a supercell can have less. Modes within 0.005 THz share their mean. No separate long-range electric term is added to the phonons, so the splitting of longitudinal from transverse optical modes is missing at Γ and rough near it.

| Mode | THz | Mostly | γ xx | γ yy | γ zz | γ volume |
| --- | --- | --- | --- | --- | --- | --- |
| 4 | 0.29 | Se 78% | 2.04 | 7.67 | −2.34 | 2.46 |
| 5 | 0.52 | Se 77% | 1.83 | 7.55 | 1.29 | 3.56 |
| 6 | 0.56 | Se 71% | −0.40 | 6.84 | 3.98 | 3.47 |
| 7 | 0.61 | Se 71% | 1.23 | 5.07 | 6.66 | 4.32 |
| 8 | 0.68 | Se 74% | 2.75 | 4.76 | 5.70 | 4.40 |
| 9 | 0.83 | Se 70% | 2.00 | 5.60 | 4.25 | 3.95 |
| 10 | 0.99 | Se 72% | 2.06 | 4.97 | 3.32 | 3.45 |
| 11 | 1.01 | Se 65% | −10.93 | 2.02 | 1.12 | −2.59 |
| 12 | 1.05 | Se 62% | −18.85 | 2.91 | 0.77 | −5.06 |
| 13 | 1.08 | Se 78% | 1.95 | 5.27 | 0.86 | 2.69 |
| 14 | 1.10 | Se 74% | 2.13 | 2.70 | 4.24 | 3.02 |
| 15 | 1.16 | Se 65% | −7.03 | 2.64 | 2.39 | −0.67 |
| 16 | 1.17 | Se 84% | 1.08 | 3.72 | 1.13 | 1.97 |
| 17 | 1.27 | Se 84% | 1.19 | 5.41 | −0.94 | 1.89 |
| 18 | 1.45 | Se 86% | 1.02 | 4.86 | −0.46 | 1.81 |
| 19 | 1.71 | Se 82% | −16.46 | 0.89 | −0.80 | −5.46 |
| 20 | 1.78 | Se 80% | 0.79 | 0.82 | 0.64 | 0.75 |
| 21 | 1.82 | Se 81% | 0.69 | 0.02 | 1.05 | 0.59 |
| 22 | 1.92 | Se 78% | 0.55 | 0.73 | 1.63 | 0.97 |
| 23 | 1.93 | Se 67% | −6.38 | 1.81 | 0.58 | −1.33 |
| 24 | 1.99 | Se 70% | −2.23 | 0.43 | 0.82 | −0.33 |
| 25 | 2.01 | Se 78% | −2.04 | 0.42 | 0.21 | −0.47 |
| 26 | 2.02 | Se 79% | −1.56 | 0.72 | 0.60 | −0.08 |
| 27 | 2.03 | Se 78% | −1.56 | 0.72 | 0.60 | −0.08 |
| 28 | 2.08 | Se 75% | 0.34 | 0.62 | 1.33 | 0.76 |
| 29 | 2.17 | Se 90% | −4.33 | 0.90 | 2.32 | −0.37 |
| 30 | 2.19 | Se 76% | 0.73 | 1.24 | 2.19 | 1.39 |
| 31 | 2.21 | Se 82% | −4.14 | 0.68 | 0.07 | −1.13 |
| 32 | 2.33 | Se 83% | −2.17 | 1.15 | 0.51 | −0.17 |
| 33 | 2.39 | Se 88% | −1.84 | 1.25 | 2.29 | 0.57 |
| 34 | 2.73 | Se 76% | −0.60 | −0.07 | 0.07 | −0.20 |
| 35 | 2.73 | Se 76% | −0.60 | −0.07 | 0.07 | −0.20 |
| 36 | 2.75 | Se 86% | 0.26 | 0.24 | 0.07 | 0.19 |
| 37 | 2.79 | Se 86% | 0.16 | 0.03 | 0.50 | 0.23 |
| 38 | 2.84 | Se 75% | −0.57 | 0.18 | 0.44 | 0.01 |
| 39 | 2.87 | Se 86% | 0.21 | 0.36 | 0.60 | 0.39 |
| 40 | 2.95 | Se 78% | 0.36 | 0.43 | 0.10 | 0.30 |
| 41 | 2.99 | Se 75% | 0.22 | 0.14 | 0.35 | 0.24 |
| 42 | 3.01 | Se 74% | 0.07 | 0.20 | 0.14 | 0.14 |
| 43 | 3.03 | Se 72% | −3.32 | 0.26 | 0.38 | −0.89 |
| 44 | 3.07 | Se 72% | −3.44 | 0.51 | 0.07 | −0.95 |
| 45 | 3.11 | Se 74% | −3.99 | 0.05 | 1.22 | −0.91 |
| 46 | 3.15 | Se 71% | 0.27 | 0.11 | 0.19 | 0.19 |
| 47 | 3.24 | Se 74% | 0.31 | 0.46 | 0.50 | 0.42 |
| 48 | 3.24 | Se 72% | 0.31 | 0.46 | 0.50 | 0.42 |
| 49 | 3.46 | Se 84% | 0.46 | 0.20 | 0.31 | 0.32 |
| 50 | 3.50 | Se 82% | 0.50 | 0.32 | 0.45 | 0.42 |
| 51 | 3.54 | Se 82% | 0.52 | 0.50 | 0.10 | 0.37 |
| 52 | 3.69 | Se 98% | −0.38 | 0.04 | 0.02 | −0.11 |
| 53 | 3.69 | Se 78% | −0.38 | 0.04 | 0.02 | −0.11 |
| 54 | 3.76 | Se 98% | −0.62 | 0.27 | 0.31 | −0.01 |
| 55 | 3.77 | Se 77% | 0.19 | 0.28 | 0.29 | 0.25 |
| 56 | 3.82 | Se 98% | −0.11 | 0.28 | 0.50 | 0.22 |
| 57 | 3.82 | Se 78% | −0.11 | 0.28 | 0.50 | 0.22 |
| 58 | 4.04 | Se 99% | −0.99 | 0.25 | 0.08 | −0.22 |
| 59 | 4.07 | Se 99% | −1.16 | 0.30 | −0.06 | −0.31 |
| 60 | 4.13 | Se 83% | 0.45 | 0.07 | 0.20 | 0.24 |
| 61 | 4.14 | Se 84% | 0.41 | 0.05 | 0.45 | 0.30 |
| 62 | 4.18 | Se 84% | 0.50 | 0.26 | 0.29 | 0.35 |
| 63 | 4.18 | Se 98% | −0.64 | 0.36 | 0.92 | 0.22 |
| 64 | 4.59 | Se 82% | 0.20 | 0.03 | 0.25 | 0.16 |
| 65 | 4.64 | Se 83% | 0.27 | 0.05 | 0.29 | 0.20 |
| 66 | 4.65 | Se 54% | −0.52 | 0.32 | 0.54 | 0.11 |
| 67 | 4.67 | Se 84% | 0.37 | 0.12 | 0.27 | 0.26 |
| 68 | 4.77 | Se 53% | −0.90 | 0.24 | 0.94 | 0.09 |
| 69 | 4.81 | Se 97% | 0.32 | 0.34 | 0.23 | 0.30 |
| 70 | 4.82 | Se 55% | −0.94 | 0.54 | 0.54 | 0.05 |
| 71 | 4.90 | Se 95% | 0.49 | 0.32 | 0.40 | 0.41 |
| 72 | 4.95 | Se 94% | 0.66 | 0.44 | 0.47 | 0.52 |
| 73 | 5.07 | Se 92% | 0.29 | 0.10 | 0.37 | 0.25 |
| 74 | 5.08 | Se 92% | 0.49 | 0.15 | 0.32 | 0.32 |
| 75 | 5.13 | Se 93% | 0.24 | 0.37 | 0.64 | 0.42 |
| 76 | 5.19 | Zr 52% | −1.68 | 0.37 | 0.41 | −0.30 |
| 77 | 5.27 | Zr 54% | −1.51 | 0.17 | 0.98 | −0.12 |
| 78 | 5.32 | Zr 52% | −1.67 | 0.38 | 0.62 | −0.22 |
| 79 | 5.65 | Se 94% | 0.65 | 0.18 | 0.01 | 0.28 |
| 80 | 5.68 | Se 95% | 0.72 | 0.19 | 0.21 | 0.37 |
| 81 | 5.70 | Se 95% | 0.71 | 0.20 | 0.26 | 0.39 |
| 82 | 6.26 | Se 89% | 0.83 | 0.02 | 0.13 | 0.33 |
| 83 | 6.27 | Se 89% | 0.82 | 0.01 | 0.17 | 0.33 |
| 84 | 6.30 | Se 90% | 0.80 | 0.08 | 0.17 | 0.35 |
| 85 | 6.35 | O 83% | −0.79 | −0.16 | −0.06 | −0.34 |
| 86 | 6.39 | O 83% | −0.68 | −0.11 | 0.02 | −0.26 |
| 87 | 6.43 | O 84% | −0.70 | 0.04 | 0.15 | −0.17 |
| 88 | 6.77 | Zr 54% | 0.66 | 0.18 | 0.31 | 0.39 |
| 89 | 6.80 | Zr 55% | 0.72 | 0.07 | 0.45 | 0.41 |
| 90 | 6.86 | Zr 53% | 0.69 | 0.23 | 0.43 | 0.45 |
| 91 | 7.05 | Se 77% | 0.50 | 0.08 | 0.11 | 0.23 |
| 92 | 7.09 | Se 88% | 0.47 | 0.07 | 0.02 | 0.19 |
| 93 | 7.13 | Se 96% | 0.43 | 0.14 | 0.19 | 0.25 |
| 94 | 7.19 | Se 66% | 0.49 | 0.09 | 0.23 | 0.27 |
| 95 | 7.25 | Zr 50% | 0.08 | 0.09 | 0.17 | 0.11 |
| 96 | 7.32 | Zr 52% | −0.05 | 0.00 | 0.32 | 0.09 |
| 97 | 7.57 | Zr 55% | 0.40 | 0.10 | 0.08 | 0.19 |
| 98 | 7.62 | Zr 58% | 0.10 | 0.11 | 0.03 | 0.08 |
| 99 | 7.70 | Zr 58% | 0.29 | −0.01 | 0.44 | 0.24 |
| 100 | 7.83 | Zr 54% | 0.71 | 0.03 | −0.08 | 0.22 |
| 101 | 7.90 | Zr 55% | 0.68 | 0.01 | 0.18 | 0.29 |
| 102 | 7.94 | Zr 53% | 0.75 | 0.00 | 0.25 | 0.33 |
| 103 | 9.06 | O 60% | 0.00 | −0.03 | 0.10 | 0.02 |
| 104 | 9.12 | O 58% | 0.04 | −0.03 | 0.09 | 0.03 |
| 105 | 9.13 | O 57% | 0.09 | 0.17 | 0.21 | 0.15 |
| 106 | 9.43 | Si 49% | 0.66 | −0.06 | 0.15 | 0.25 |
| 107 | 9.50 | Si 48% | 0.69 | −0.03 | 0.19 | 0.29 |
| 108 | 9.55 | Si 48% | 0.70 | 0.12 | 0.35 | 0.39 |
| 109 | 10.88 | Si 78% | 1.56 | −0.07 | −0.11 | 0.46 |
| 110 | 10.97 | Si 78% | 1.64 | 0.03 | 0.16 | 0.61 |
| 111 | 11.13 | Si 78% | 1.63 | 0.14 | 0.40 | 0.72 |
| 112 | 11.20 | Si 78% | 1.57 | 0.08 | −0.02 | 0.54 |
| 113 | 11.22 | Si 78% | 1.60 | 0.10 | −0.03 | 0.56 |
| 114 | 11.34 | Si 78% | 1.58 | 0.10 | −0.01 | 0.56 |
| 115 | 11.35 | Si 78% | 1.54 | 0.03 | 0.16 | 0.58 |
| 116 | 11.42 | Si 77% | 1.57 | 0.24 | 0.25 | 0.69 |
| 117 | 11.43 | Si 77% | 1.55 | 0.10 | 0.29 | 0.65 |
| 118 | 12.48 | Si 75% | 0.00 | −0.03 | −0.06 | −0.03 |
| 119 | 12.51 | Si 74% | 0.01 | 0.04 | 0.14 | 0.06 |
| 120 | 12.59 | Si 74% | 0.05 | 0.12 | 0.17 | 0.11 |
| 121 | 14.47 | Si 84% | 0.72 | 0.06 | 0.05 | 0.27 |
| 122 | 14.49 | Si 84% | 0.75 | 0.05 | 0.06 | 0.28 |
| 123 | 14.56 | Si 84% | 0.72 | 0.10 | 0.05 | 0.29 |
| 124 | 15.11 | Si 81% | 0.55 | 0.01 | 0.02 | 0.19 |
| 125 | 15.36 | Si 81% | 0.44 | −0.03 | 0.04 | 0.15 |
| 126 | 15.49 | Si 81% | 0.25 | 0.01 | −0.03 | 0.08 |
| 127 | 15.69 | Si 85% | 0.60 | −0.02 | −0.03 | 0.18 |
| 128 | 15.73 | Si 85% | 0.74 | 0.02 | 0.09 | 0.28 |
| 129 | 15.76 | Si 85% | 0.59 | 0.05 | 0.07 | 0.24 |
| 130 | 20.56 | Si 86% | 0.20 | 0.09 | −0.08 | 0.07 |
| 131 | 20.64 | Si 86% | 0.22 | 0.06 | 0.11 | 0.13 |
| 132 | 20.69 | Si 85% | 0.23 | 0.08 | 0.09 | 0.13 |
| 133 | 32.42 | O 78% | 0.12 | 0.01 | −0.19 | −0.02 |
| 134 | 32.61 | O 78% | 0.13 | 0.05 | −0.07 | 0.04 |
| 135 | 32.92 | O 78% | 0.21 | 0.15 | −0.05 | 0.10 |

Over the whole mesh, with the branches numbered by frequency at each wave vector:

| Branch | Range (THz) | Mean γ | Its standard deviation | Heat capacity at 300 K (k) | Mostly |
| --- | --- | --- | --- | --- | --- |
| 1 | 0.09 to 1.59 | 0.71 | 1.21 | 0.990 | Se 79% |
| 2 | 0.17 to 1.60 | 0.91 | 1.09 | 0.997 | Se 80% |
| 3 | 0.32 to 1.72 | 1.16 | 0.68 | 0.996 | Se 80% |
| 4 | 0.38 to 2.06 | 0.77 | 0.81 | 0.995 | Se 83% |
| 5 | 0.52 to 2.08 | 0.96 | 0.92 | 0.995 | Se 84% |
| 6 | 0.56 to 2.14 | 1.18 | 0.81 | 0.995 | Se 81% |
| 7 | 0.57 to 2.19 | 1.12 | 1.01 | 0.994 | Se 82% |
| 8 | 0.68 to 2.23 | 1.07 | 0.98 | 0.994 | Se 82% |
| 9 | 0.72 to 2.35 | 1.09 | 0.98 | 0.993 | Se 82% |
| 10 | 0.88 to 2.57 | 0.78 | 0.92 | 0.993 | Se 78% |
| 11 | 0.94 to 2.63 | 0.92 | 0.83 | 0.992 | Se 78% |
| 12 | 1.00 to 2.70 | 0.81 | 0.69 | 0.992 | Se 78% |
| 13 | 1.11 to 2.78 | 0.26 | 0.68 | 0.991 | Se 72% |
| 14 | 1.15 to 2.80 | 0.31 | 0.82 | 0.991 | Se 71% |
| 15 | 1.17 to 2.83 | 0.67 | 0.51 | 0.990 | Se 74% |
| 16 | 1.22 to 2.83 | 0.28 | 0.26 | 0.989 | Se 68% |
| 17 | 1.24 to 2.86 | 0.57 | 0.43 | 0.989 | Se 71% |
| 18 | 1.40 to 2.91 | 0.64 | 0.43 | 0.988 | Se 73% |
| 19 | 1.76 to 2.96 | 0.38 | 0.16 | 0.987 | Se 70% |
| 20 | 1.79 to 2.98 | −0.05 | 1.39 | 0.987 | Se 69% |
| 21 | 1.81 to 3.00 | 0.52 | 0.22 | 0.987 | Se 70% |
| 22 | 1.90 to 3.01 | 0.36 | 0.27 | 0.985 | Se 66% |
| 23 | 1.97 to 3.03 | 0.33 | 0.32 | 0.985 | Se 65% |
| 24 | 1.99 to 3.06 | 0.42 | 0.26 | 0.985 | Se 65% |
| 25 | 2.01 to 3.12 | 0.29 | 0.33 | 0.983 | Se 71% |
| 26 | 2.04 to 3.13 | 0.26 | 0.46 | 0.983 | Se 72% |
| 27 | 2.08 to 3.15 | 0.30 | 0.43 | 0.983 | Se 73% |
| 28 | 2.11 to 3.40 | 0.33 | 0.13 | 0.981 | Se 75% |
| 29 | 2.17 to 3.41 | 0.37 | 0.20 | 0.980 | Se 78% |
| 30 | 2.22 to 3.44 | 0.39 | 0.18 | 0.980 | Se 78% |
| 31 | 2.27 to 3.45 | 0.17 | 0.33 | 0.979 | Se 77% |
| 32 | 2.38 to 3.46 | 0.29 | 0.14 | 0.979 | Se 77% |
| 33 | 2.43 to 3.47 | 0.38 | 0.10 | 0.979 | Se 77% |
| 34 | 2.72 to 3.53 | 0.36 | 0.14 | 0.977 | Se 76% |
| 35 | 2.74 to 3.55 | 0.36 | 0.14 | 0.977 | Se 75% |
| 36 | 2.78 to 3.60 | 0.41 | 0.16 | 0.977 | Se 76% |
| 37 | 2.80 to 4.06 | 0.34 | 0.17 | 0.973 | Se 84% |
| 38 | 2.85 to 4.07 | 0.35 | 0.15 | 0.973 | Se 83% |
| 39 | 2.88 to 4.12 | 0.37 | 0.18 | 0.973 | Se 84% |
| 40 | 2.94 to 4.17 | 0.40 | 0.16 | 0.971 | Se 80% |
| 41 | 2.97 to 4.18 | 0.42 | 0.16 | 0.971 | Se 80% |
| 42 | 3.00 to 4.22 | 0.47 | 0.17 | 0.971 | Se 78% |
| 43 | 3.08 to 4.24 | 0.32 | 0.38 | 0.970 | Se 83% |
| 44 | 3.11 to 4.26 | 0.40 | 0.38 | 0.969 | Se 83% |
| 45 | 3.14 to 4.28 | 0.48 | 0.33 | 0.969 | Se 82% |
| 46 | 3.18 to 4.31 | 0.42 | 0.27 | 0.968 | Se 82% |
| 47 | 3.22 to 4.34 | 0.49 | 0.23 | 0.967 | Se 83% |
| 48 | 3.25 to 4.37 | 0.66 | 0.20 | 0.967 | Se 83% |
| 49 | 3.46 to 4.51 | 0.43 | 0.20 | 0.965 | Se 86% |
| 50 | 3.49 to 4.52 | 0.45 | 0.19 | 0.964 | Se 86% |
| 51 | 3.54 to 4.57 | 0.51 | 0.22 | 0.963 | Se 85% |
| 52 | 3.65 to 4.64 | 0.34 | 0.21 | 0.962 | Se 87% |
| 53 | 3.71 to 4.65 | 0.38 | 0.22 | 0.962 | Se 88% |
| 54 | 3.76 to 4.70 | 0.43 | 0.16 | 0.961 | Se 87% |
| 55 | 3.77 to 4.74 | 0.32 | 0.19 | 0.959 | Se 86% |
| 56 | 3.81 to 4.77 | 0.36 | 0.12 | 0.959 | Se 85% |
| 57 | 3.83 to 4.80 | 0.42 | 0.14 | 0.958 | Se 88% |
| 58 | 4.05 to 5.01 | 0.33 | 0.21 | 0.956 | Se 87% |
| 59 | 4.08 to 5.03 | 0.35 | 0.21 | 0.955 | Se 88% |
| 60 | 4.13 to 5.06 | 0.45 | 0.17 | 0.955 | Se 88% |
| 61 | 4.15 to 5.10 | 0.32 | 0.15 | 0.953 | Se 87% |
| 62 | 4.16 to 5.11 | 0.32 | 0.17 | 0.952 | Se 88% |
| 63 | 4.22 to 5.16 | 0.42 | 0.11 | 0.952 | Se 88% |
| 64 | 4.59 to 5.21 | 0.35 | 0.12 | 0.950 | Se 87% |
| 65 | 4.63 to 5.23 | 0.37 | 0.10 | 0.949 | Se 88% |
| 66 | 4.66 to 5.24 | 0.41 | 0.09 | 0.949 | Se 88% |
| 67 | 4.68 to 5.31 | 0.30 | 0.08 | 0.947 | Se 87% |
| 68 | 4.79 to 5.35 | 0.33 | 0.09 | 0.946 | Se 87% |
| 69 | 4.81 to 5.37 | 0.38 | 0.07 | 0.946 | Se 89% |
| 70 | 4.84 to 5.42 | 0.33 | 0.11 | 0.945 | Se 87% |
| 71 | 4.89 to 5.44 | 0.37 | 0.08 | 0.944 | Se 92% |
| 72 | 4.94 to 5.44 | 0.44 | 0.06 | 0.943 | Se 92% |
| 73 | 5.06 to 5.56 | 0.36 | 0.05 | 0.940 | Se 86% |
| 74 | 5.07 to 5.57 | 0.34 | 0.08 | 0.940 | Se 87% |
| 75 | 5.11 to 5.58 | 0.43 | 0.06 | 0.939 | Se 87% |
| 76 | 5.25 to 6.19 | 0.29 | 0.18 | 0.929 | Se 73% |
| 77 | 5.33 to 6.21 | 0.36 | 0.17 | 0.928 | Se 70% |
| 78 | 5.37 to 6.26 | 0.36 | 0.19 | 0.928 | Se 71% |
| 79 | 5.65 to 6.37 | 0.37 | 0.12 | 0.923 | Se 63% |
| 80 | 5.69 to 6.38 | 0.37 | 0.14 | 0.923 | Se 64% |
| 81 | 5.70 to 6.46 | 0.45 | 0.17 | 0.921 | Se 62% |
| 82 | 6.19 to 6.49 | 0.39 | 0.13 | 0.919 | Se 59% |
| 83 | 6.21 to 6.51 | 0.36 | 0.11 | 0.917 | Se 59% |
| 84 | 6.23 to 6.57 | 0.36 | 0.11 | 0.917 | Se 59% |
| 85 | 6.39 to 6.67 | 0.31 | 0.23 | 0.914 | Se 53% |
| 86 | 6.41 to 6.69 | 0.29 | 0.22 | 0.914 | Se 50% |
| 87 | 6.46 to 6.74 | 0.32 | 0.23 | 0.913 | Se 51% |
| 88 | 6.48 to 6.84 | 0.32 | 0.12 | 0.911 | Se 54% |
| 89 | 6.56 to 6.87 | 0.48 | 0.26 | 0.910 | Se 51% |
| 90 | 6.63 to 6.96 | 0.50 | 0.21 | 0.908 | Se 60% |
| 91 | 6.88 to 7.08 | 0.26 | 0.07 | 0.903 | Se 86% |
| 92 | 6.90 to 7.09 | 0.30 | 0.09 | 0.902 | Se 90% |
| 93 | 6.92 to 7.13 | 0.38 | 0.10 | 0.901 | Se 89% |
| 94 | 7.04 to 7.66 | 0.26 | 0.09 | 0.893 | Se 49% |
| 95 | 7.06 to 7.67 | 0.23 | 0.08 | 0.893 | Se 45% |
| 96 | 7.14 to 7.68 | 0.27 | 0.10 | 0.892 | Se 43% |
| 97 | 7.22 to 7.95 | 0.37 | 0.20 | 0.887 | Zr 52% |
| 98 | 7.24 to 7.96 | 0.37 | 0.22 | 0.886 | Zr 52% |
| 99 | 7.26 to 7.98 | 0.44 | 0.18 | 0.885 | Zr 53% |
| 100 | 7.40 to 8.00 | 0.40 | 0.16 | 0.882 | Zr 64% |
| 101 | 7.45 to 8.05 | 0.44 | 0.16 | 0.880 | Zr 63% |
| 102 | 7.48 to 8.08 | 0.43 | 0.18 | 0.879 | Zr 63% |
| 103 | 8.88 to 9.06 | 0.01 | 0.01 | 0.845 | O 62% |
| 104 | 8.94 to 9.12 | 0.03 | 0.01 | 0.843 | O 59% |
| 105 | 8.97 to 9.13 | 0.16 | 0.00 | 0.842 | O 58% |
| 106 | 9.12 to 9.42 | 0.35 | 0.07 | 0.836 | Si 48% |
| 107 | 9.18 to 9.49 | 0.38 | 0.06 | 0.834 | Si 47% |
| 108 | 9.23 to 9.55 | 0.45 | 0.04 | 0.833 | Si 46% |
| 109 | 10.91 to 12.32 | 0.27 | 0.18 | 0.747 | Si 79% |
| 110 | 10.99 to 12.37 | 0.26 | 0.28 | 0.745 | Si 79% |
| 111 | 11.15 to 12.40 | 0.41 | 0.26 | 0.742 | Si 79% |
| 112 | 11.22 to 12.53 | 0.42 | 0.11 | 0.739 | Si 81% |
| 113 | 11.24 to 12.56 | 0.44 | 0.08 | 0.738 | Si 82% |
| 114 | 11.36 to 12.63 | 0.45 | 0.14 | 0.736 | Si 81% |
| 115 | 11.38 to 12.85 | 0.38 | 0.15 | 0.731 | Si 81% |
| 116 | 11.44 to 12.89 | 0.40 | 0.17 | 0.729 | Si 81% |
| 117 | 11.46 to 12.92 | 0.41 | 0.16 | 0.727 | Si 81% |
| 118 | 12.43 to 13.01 | 0.24 | 0.17 | 0.715 | Si 80% |
| 119 | 12.46 to 13.05 | 0.27 | 0.14 | 0.714 | Si 80% |
| 120 | 12.54 to 13.10 | 0.29 | 0.11 | 0.711 | Si 80% |
| 121 | 13.08 to 14.46 | 0.33 | 0.07 | 0.681 | Si 86% |
| 122 | 13.19 to 14.50 | 0.33 | 0.05 | 0.680 | Si 85% |
| 123 | 13.20 to 14.58 | 0.35 | 0.06 | 0.678 | Si 85% |
| 124 | 13.53 to 15.21 | 0.29 | 0.10 | 0.665 | Si 85% |
| 125 | 13.55 to 15.42 | 0.30 | 0.10 | 0.662 | Si 85% |
| 126 | 13.59 to 15.54 | 0.29 | 0.12 | 0.660 | Si 85% |
| 127 | 13.80 to 15.66 | 0.29 | 0.07 | 0.653 | Si 86% |
| 128 | 13.84 to 15.73 | 0.33 | 0.05 | 0.651 | Si 86% |
| 129 | 13.87 to 15.80 | 0.33 | 0.06 | 0.650 | Si 86% |
| 130 | 19.99 to 20.56 | 0.03 | 0.03 | 0.446 | Si 85% |
| 131 | 20.12 to 20.64 | 0.11 | 0.02 | 0.442 | Si 85% |
| 132 | 20.14 to 20.69 | 0.10 | 0.02 | 0.441 | Si 84% |
| 133 | 30.98 to 32.50 | −0.01 | 0.01 | 0.166 | O 79% |
| 134 | 31.17 to 32.72 | 0.07 | 0.02 | 0.163 | O 79% |
| 135 | 31.51 to 33.13 | 0.13 | 0.02 | 0.157 | O 79% |

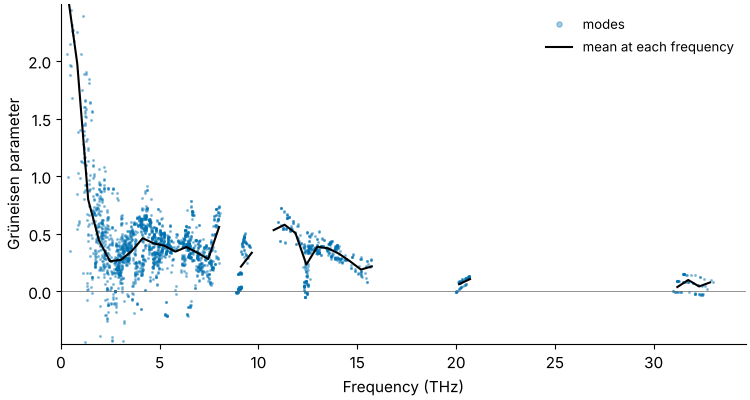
The volume Grüneisen parameters of 2,500 modes of S2 picked at random from the mesh, of which 30 lie outside the plot. A positive one softens as the crystal swells. Modes with a negative one hold 4.7% of the heat capacity at 300 K.

#### Expansion to first order

Warming at a fixed cell builds up a thermal pressure, positive in compression, whose slope with temperature is Σ c·γᵢ/V over the modes, where c is a mode's heat capacity. Letting the cell yield turns that into α = S·Σ c·γ/V. At 300 K, Cv = 2.6435 k per atom and V = 25.802 Å³ per atom, so Cv/V = 1.4145 MPa/K.

| Direction | γ, weighted by heat capacity | Thermal pressure's slope (MPa/K) | α (10⁻⁶/K) |
| --- | --- | --- | --- |
| xx | 0.571 | 0.808 | 4.31 |
| yy | 0.372 | 0.526 | 21.04 |
| zz | 0.309 | 0.437 | 8.48 |
| yz | 0.013 | 0.019 | 2.08 |
| xz | 0.000 | 0.000 | 0.00 |
| xy | 0.000 | 0.000 | 0.00 |

The first three add up to a volume coefficient of 33.8×10⁻⁶/K, and the shears are engineering strains. The tensor's principal values are 4.3, 8.4, 21.1×10⁻⁶/K. Zero-point motion alone swells the static cell by 0.31% in volume. The heat capacity at constant pressure adds T·V·α·C·α, which is 0.0103 k per atom at 300 K.

| T (K) | γ = αBV/Cv | α along a (10⁻⁶/K) | along b | along c | α volume | Volume over the static one (%) | Cp (J/(K mol of atoms)) |
| --- | --- | --- | --- | --- | --- | --- | --- |
| 30 | 1.041 | 13.26 | −0.54 | 0.80 | 13.52 | 0.325 | 3.017 |
| 40 | 0.804 | 15.62 | −0.38 | 1.70 | 16.94 | 0.340 | 4.897 |
| 50 | 0.676 | 17.12 | −0.06 | 2.61 | 19.67 | 0.359 | 6.766 |
| 75 | 0.528 | 19.09 | 0.88 | 4.52 | 24.49 | 0.414 | 10.775 |
| 100 | 0.465 | 19.94 | 1.70 | 5.82 | 27.47 | 0.480 | 13.729 |
| 125 | 0.430 | 20.36 | 2.36 | 6.68 | 29.41 | 0.551 | 15.902 |
| 150 | 0.408 | 20.59 | 2.87 | 7.25 | 30.73 | 0.626 | 17.533 |
| 200 | 0.381 | 20.83 | 3.59 | 7.92 | 32.35 | 0.784 | 19.753 |
| 250 | 0.367 | 20.96 | 4.03 | 8.27 | 33.27 | 0.948 | 21.142 |
| 300 | 0.357 | 21.04 | 4.31 | 8.46 | 33.84 | 1.116 | 22.064 |
| 350 | 0.351 | 21.11 | 4.50 | 8.57 | 34.21 | 1.286 | 22.709 |
| 400 | 0.347 | 21.17 | 4.64 | 8.64 | 34.46 | 1.458 | 23.178 |
| 450 | 0.344 | 21.21 | 4.73 | 8.68 | 34.64 | 1.631 | 23.530 |
| 500 | 0.342 | 21.24 | 4.80 | 8.71 | 34.78 | 1.805 | 23.802 |
| 600 | 0.338 | 21.30 | 4.90 | 8.74 | 34.96 | 2.153 | 24.190 |
| 700 | 0.336 | 21.34 | 4.96 | 8.76 | 35.08 | 2.504 | 24.452 |
| 800 | 0.335 | 21.36 | 5.00 | 8.77 | 35.16 | 2.855 | 24.640 |
| 900 | 0.334 | 21.38 | 5.03 | 8.78 | 35.21 | 3.207 | 24.782 |
| 1000 | 0.333 | 21.40 | 5.05 | 8.78 | 35.25 | 3.559 | 24.895 |

Under 30 K the mesh is too coarse for the few modes that count.

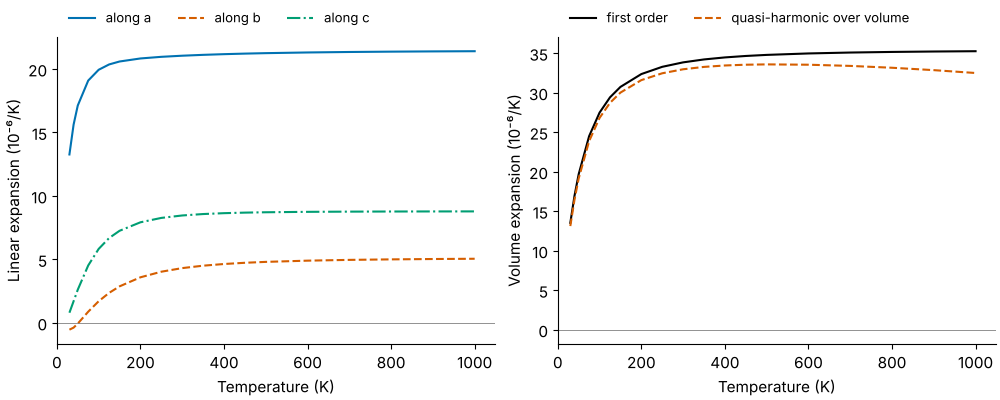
The coefficients of thermal expansion of S2, along the conventional cell's axes to first order (left) and of its volume (right). The quasi-harmonic curve ends where its least free energy leaves the volumes in the fit, or at 1,000 K.

#### The quasi-harmonic approximation over volume

At each of these volumes the cell's shape and the atoms were relaxed in the static potential, and the phonons were calculated again. Energies are in meV per atom, the static one being measured from the static minimum.

| Change (%) | Volume (Å³/atom) | Static energy | Static pressure (GPa) | Lowest mode (THz) | Mean (THz) | Phonons' free energy at 0 K | 300 K | 600 K | 900 K | In the fit |
| --- | --- | --- | --- | --- | --- | --- | --- | --- | --- | --- |
| −3.5 | 24.899 | 1.71 | 0.646 | 0.12 | 6.917 | 42.91 | −6.72 | −130.02 | −292.04 | yes |
| −2.0 | 25.286 | 0.52 | 0.339 | 0.12 | 6.894 | 42.77 | −7.17 | −130.89 | −293.34 | yes |
| −1.0 | 25.544 | 0.13 | 0.159 | 0.10 | 6.880 | 42.68 | −7.47 | −131.47 | −294.19 | yes |
| 0.0 | 25.802 | 0.00 | 0.000 | 0.10 | 6.868 | 42.60 | −7.73 | −131.96 | −294.92 | yes |
| 1.0 | 26.060 | 0.12 | −0.140 | 0.08 | 6.856 | 42.53 | −8.00 | −132.48 | −295.69 | yes |
| 2.0 | 26.318 | 0.44 | −0.261 | 0.07 | 6.847 | 42.47 | −8.23 | −132.93 | −296.36 | yes |
| 3.5 | 26.705 | 1.26 | −0.411 | 0.04 | 6.834 | 42.40 | −8.56 | −133.56 | −297.30 | yes |
| 5.0 | 27.092 | 2.39 | −0.522 | 0.05i | 6.824 | 42.33 | −8.83 | −134.09 | −298.09 | no |
| 7.0 | 27.608 | 4.25 | −0.623 | 0.07i | 6.816 | 42.28 | −9.09 | −134.59 | −298.82 | no |
| 9.5 | 28.253 | 6.90 | −0.676 | 0.13i | 6.811 | 42.25 | −9.26 | −134.89 | −299.24 | no |

Modes that are imaginary or under 0.1 THz are left out of the sums, and take their entropy with them. So the fit uses the longest run of volumes round the static one in which a real lowest mode keeps a third of its frequency, the share that is left out changes by under 0.05%, the cell relaxed, and the results lie on smooth curves.

The static energy is fitted by a third-order Birch–Murnaghan curve, which gives the calculated pressures within 0.01 GPa, and the phonons' free energy by a parabola, which misses it at 300 K by at most 0.006 meV per atom. Their sum F is least at the equilibrium volume. There B = V·∂²F/∂V², α = (∂s/∂V)/B with s the entropy, and Cp = Cv + T·V·B·α².

| T (K) | Volume (Å³/atom) | B (GPa) | α volume (10⁻⁶/K) | The same to first order | Cp (J/(K mol of atoms)) |
| --- | --- | --- | --- | --- | --- |
| 0 | 25.8808 | 14.8 | 0.0 | 0.0 | 0.000 |
| 50 | 25.8939 | 14.7 | 19.1 | 19.7 | 6.776 |
| 75 | 25.9079 | 14.7 | 23.9 | 24.5 | 10.784 |
| 100 | 25.9246 | 14.6 | 26.8 | 27.5 | 13.738 |
| 125 | 25.9427 | 14.5 | 28.7 | 29.4 | 15.909 |
| 150 | 25.9617 | 14.4 | 30.0 | 30.7 | 17.538 |
| 200 | 26.0018 | 14.3 | 31.6 | 32.4 | 19.755 |
| 250 | 26.0434 | 14.2 | 32.5 | 33.3 | 21.140 |
| 300 | 26.0863 | 14.0 | 33.0 | 33.8 | 22.058 |
| 350 | 26.1292 | 13.9 | 33.3 | 34.2 | 22.697 |
| 400 | 26.1730 | 13.8 | 33.4 | 34.5 | 23.161 |
| 450 | 26.2168 | 13.6 | 33.5 | 34.6 | 23.508 |
| 500 | 26.2610 | 13.5 | 33.6 | 34.8 | 23.774 |
| 600 | 26.3491 | 13.3 | 33.5 | 35.0 | 24.151 |
| 700 | 26.4376 | 13.1 | 33.4 | 35.1 | 24.400 |
| 800 | 26.5256 | 12.9 | 33.2 | 35.2 | 24.573 |
| 900 | 26.6132 | 12.7 | 32.9 | 35.2 | 24.700 |
| 1000 | 26.7004 | 12.5 | 32.5 | 35.2 | 24.795 |

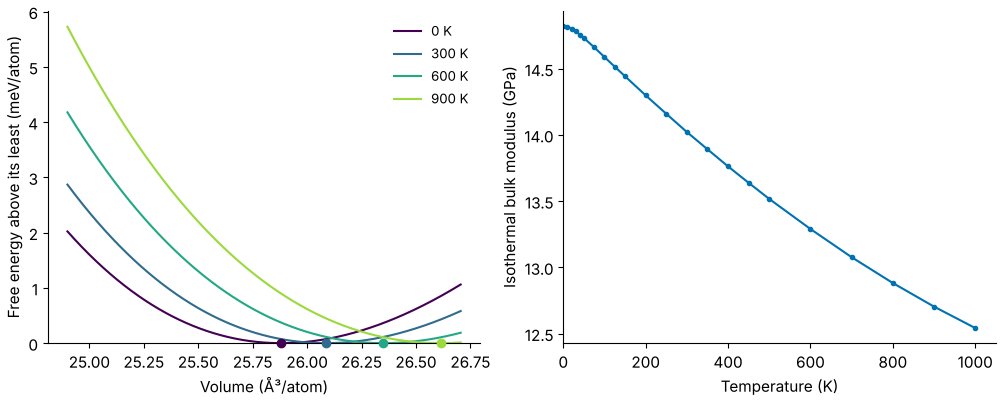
The fitted quasi-harmonic free energy of S2 against volume, each curve measured from its own lowest value, with a dot on each minimum that lies inside the range (left). The bulk modulus is the curvature at the minimum (right).

#### Error bars

The first-order calculation was repeated with a supercell of 540 atoms, a mesh of 16×4×2 and strains of ±1.0%. Its lowest mode is 0.15 THz. At 300 K the two runs give the following.

| Run | α along a (10⁻⁶/K) | along b | along c | α volume | γ = αBV/Cv | Static B (GPa) | Cp (J/(K mol of atoms)) | Entropy (J/(K mol of atoms)) |
| --- | --- | --- | --- | --- | --- | --- | --- | --- |
| Main | 21.04 | 4.31 | 8.46 | 33.84 | 0.36 | 14.94 | 22.06 | 31.12 |
| Repeated | 21.82 | 4.35 | 7.69 | 33.87 | 0.36 | 14.97 | 22.07 | 31.13 |

The fit over volume was repeated without an outer volume.

| Fit | B (GPa) | α volume (10⁻⁶/K) |
| --- | --- | --- |
| All volumes | 14.02 | 32.96 |
| Without the smallest | 14.07 | 32.85 |
| Without the largest | 14.10 | 32.85 |

| Value | Source | Arithmetic | Change |
| --- | --- | --- | --- |
| Volume expansion, first order (10⁻⁶/K) | supercell, mesh and strain | 33.87 − 33.84 | 0.03 |
| Volume expansion, first order (10⁻⁶/K) | the two theories | 32.96 − 33.84 | −0.88 |
| Volume expansion, quasi-harmonic over volume (10⁻⁶/K) | the two theories | 33.84 − 32.96 | 0.88 |
| Volume expansion, quasi-harmonic over volume (10⁻⁶/K) | the fit's range | 32.85 − 32.96 | −0.11 |
| Grüneisen parameter, αBV/Cv | supercell, mesh and strain | 0.36 − 0.36 | 0.00 |
| Grüneisen parameter, αBV/Cv | the two theories | −0.88 × 0.0106, which is BV/Cv in 10⁶ K | −0.01 |
| Cp (J/(K mol of atoms)) | supercell, mesh and strain | 22.07 − 22.06 | 0.01 |
| Cp (J/(K mol of atoms)) | the expansion's bar | 2 × 0.88/33.84 × 0.09, which is Cp − Cv | 0.00 |
| Vibrational entropy (J/(K mol of atoms)) | supercell, mesh and strain | 31.13 − 31.12 | 0.01 |
| Static bulk modulus (GPa) | supercell, mesh and strain | 14.97 − 14.94 | 0.03 |
| Bulk modulus, quasi-harmonic over volume (GPa) | the fit's range | 14.10 − 14.02 | 0.08 |

A value's bar is the root of the sum of the squares of its changes, and at least one in the last place that is printed.

### The polymorph's values

| At 300 K | Value | Error bar | The bar covers |
| --- | --- | --- | --- |
| Volume expansion, first order (10⁻⁶/K) | 33.8 | ±0.9 | supercell, mesh and strain; the two theories |
| Volume expansion, quasi-harmonic over volume (10⁻⁶/K) | 33.0 | ±0.9 | the two theories; the fit's range |
| Grüneisen parameter, αBV/Cv | 0.36 | ±0.01 | supercell, mesh and strain; the two theories |
| Cp (J/(K mol of atoms)) | 22.06 | ±0.01 | supercell, mesh and strain; the expansion's bar |
| Vibrational entropy (J/(K mol of atoms)) | 31.12 | ±0.01 | supercell, mesh and strain |
| Static bulk modulus (GPa) | 14.9 | ±0.1 | supercell, mesh and strain |
| Bulk modulus, quasi-harmonic over volume (GPa) | 14.0 | ±0.1 | the fit's range |
| Cp (J/(g K)) | 0.333 | ±0.001 | supercell, mesh and strain; the expansion's bar |
| Debye temperature of the hot limit, from the mean square frequency (K) | 551 | not calculated | nothing |

The linear expansion of S2 at 300 K, to first order and in 10⁻⁶/K, is:

| Run | Along a | Along b | Along c | Least principal value | Middle | Greatest |
| --- | --- | --- | --- | --- | --- | --- |
| Main | 21.0 | 4.3 | 8.5 | 4.3 | 8.4 | 21.1 |
| Repeated with other settings | 21.8 | 4.3 | 7.7 | 4.3 | 7.7 | 21.9 |

No bar covers anharmonicity beyond the quasi-harmonic level or the functional's error. No separate long-range electric term is added to the phonons, so the splitting of longitudinal from transverse optical modes is missing at Γ and rough near it. Values above room temperature assume that the phase survives.

## Powder patterns and thermal motion of polymorph S2

DFT here is VASP in r²SCAN+rVV10.

The phonons here are calculated in the learned interatomic potential that was used for the structure search.

A powder pattern is how a laboratory would recognise the phase. The lines' places follow from the cell by Bragg's law, λ = 2d sin θ, and their strengths from the structure factor F = Σ f·exp(−2π² g·U·g)·exp(2πi g·r), summed over the atoms. Here g is the reciprocal vector of length 1/d, r an atom's place, U its tensor of mean square displacements, and f its scattering strength. For X-rays f starts at the atomic number and falls with sin θ/λ, and for neutrons it's a fixed length, which doesn't grow with the atomic number. Both come from standard tables for neutral, natural atoms. The wavelength is set to λ = 1.5406 Å (copper Kα₁) throughout.

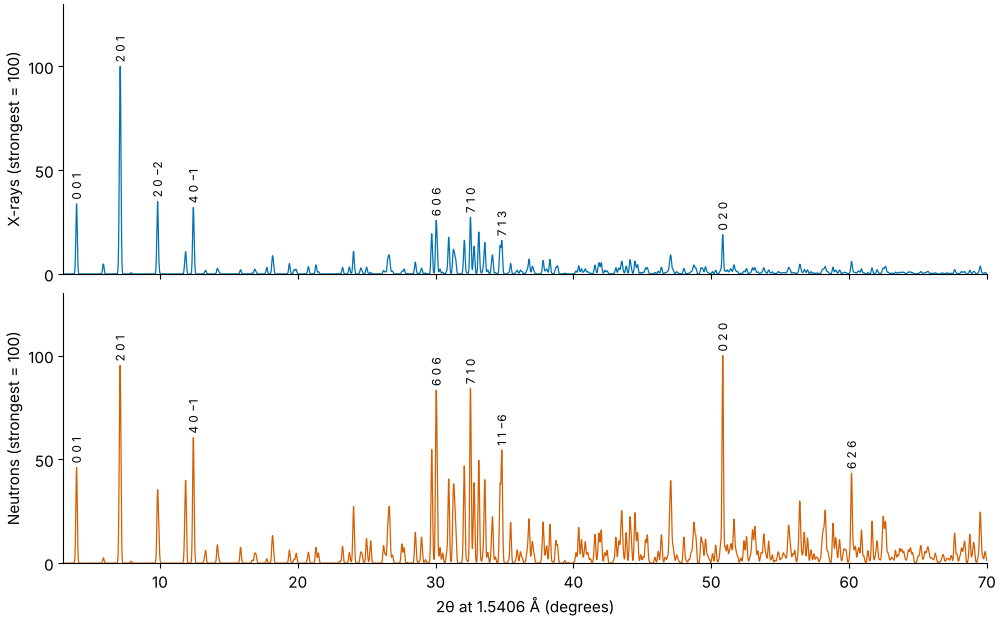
The calculated powder pattern of S2, for X-rays (top) and neutrons (bottom). Lines are given a full width of 0.12°, and some strong peaks are labelled, in the conventional cell of S2, by the reflection that adds the most at their top.

### Polymorph S2

DFT's static cell, in Cm, has a = 29.757, b = 3.583 and c = 22.282 Å, with α = 90.0°, β = 90.5° and γ = 90.0°. The thermal strain comes from the learned potential's phonons in twelve strained cells. To first order it is the elastic compliance times Σ E·γ/V, where E is a mode's energy with its zero-point part, γ its Grüneisen tensor and V the volume. At 300 K that gives 0.66%, 0.18% and 0.27% along a, b and c. The cell then has a = 29.955, b = 3.589 and c = 22.342 Å, with α = 90.0°, β = 90.5° and γ = 90.0°, which is 1.1% larger in volume. The fractional coordinates are left as DFT's.

#### Thermal motion

An atom of mass m has U = Σ E·e·e*/(m·ω²), averaged over the mesh's wave vectors and summed over the branches, where E is a mode's energy with its zero-point part and e the atom's part of its eigenvector. These come from the learned potential's harmonic phonons, on a mesh of 22×6×4. A finite mesh misses a little of the longest waves' motion. At 300 K the distinct sites have the following, in Å², with B = 8π²U for the mean.

| Element and Wyckoff letter | x | y | z | Least U | Middle | Greatest | Mean U | B |
| --- | --- | --- | --- | --- | --- | --- | --- | --- |
| O a | 0.2971 | 0.0000 | 0.9678 | 0.0149 | 0.0191 | 0.0284 | 0.0208 | 1.64 |
| O a | 0.0617 | 0.0003 | 0.2493 | 0.0154 | 0.0192 | 0.0297 | 0.0215 | 1.69 |
| O a | 0.4681 | 0.0010 | 0.6224 | 0.0131 | 0.0167 | 0.0256 | 0.0185 | 1.46 |
| Si a | 0.2435 | 0.0008 | 0.9816 | 0.0082 | 0.0115 | 0.0163 | 0.0120 | 0.95 |
| Si a | 0.1154 | 0.9997 | 0.2365 | 0.0087 | 0.0123 | 0.0162 | 0.0124 | 0.98 |
| Si a | 0.0453 | 0.4995 | 0.7879 | 0.0085 | 0.0113 | 0.0196 | 0.0131 | 1.04 |
| Si a | 0.0104 | 0.9998 | 0.2232 | 0.0080 | 0.0109 | 0.0170 | 0.0120 | 0.95 |
| Si a | 0.4974 | 0.0009 | 0.5609 | 0.0087 | 0.0112 | 0.0132 | 0.0110 | 0.87 |
| Si a | 0.2805 | 0.5013 | 0.2323 | 0.0075 | 0.0100 | 0.0230 | 0.0135 | 1.07 |
| Si a | 0.4189 | 0.0009 | 0.6539 | 0.0087 | 0.0102 | 0.0145 | 0.0111 | 0.88 |
| Si a | 0.3369 | 0.0003 | 0.9180 | 0.0081 | 0.0125 | 0.0164 | 0.0123 | 0.97 |
| Si a | 0.1791 | 0.5007 | 0.5291 | 0.0085 | 0.0128 | 0.0193 | 0.0135 | 1.07 |
| Se a | 0.2033 | 0.0015 | 0.8944 | 0.0090 | 0.0117 | 0.0153 | 0.0120 | 0.95 |
| Se a | 0.1493 | 0.4996 | 0.2827 | 0.0089 | 0.0125 | 0.0319 | 0.0178 | 1.40 |
| Se a | 0.1263 | 0.9993 | 0.1354 | 0.0095 | 0.0120 | 0.0153 | 0.0123 | 0.97 |
| Se a | 0.2475 | 0.0013 | 0.1839 | 0.0081 | 0.0096 | 0.0368 | 0.0182 | 1.43 |
| Se a | 0.0918 | 0.4991 | 0.8687 | 0.0104 | 0.0131 | 0.0149 | 0.0128 | 1.01 |
| Se a | 0.4801 | 0.9997 | 0.8413 | 0.0109 | 0.0126 | 0.0177 | 0.0137 | 1.08 |
| Se a | 0.0988 | 0.9993 | 0.9981 | 0.0084 | 0.0104 | 0.0153 | 0.0114 | 0.90 |
| Se a | 0.4970 | 0.9995 | 0.9935 | 0.0081 | 0.0119 | 0.0155 | 0.0118 | 0.93 |
| Se a | 0.2240 | 0.5008 | 0.0401 | 0.0082 | 0.0114 | 0.0335 | 0.0177 | 1.40 |
| Se a | 0.5049 | 0.4995 | 0.1217 | 0.0098 | 0.0120 | 0.0152 | 0.0124 | 0.98 |
| Se a | 0.0457 | 0.0008 | 0.5588 | 0.0093 | 0.0114 | 0.0242 | 0.0150 | 1.18 |
| Se a | 0.4553 | 0.0002 | 0.4758 | 0.0096 | 0.0111 | 0.0134 | 0.0114 | 0.90 |
| Se a | 0.1582 | 0.0008 | 0.4696 | 0.0096 | 0.0126 | 0.0344 | 0.0189 | 1.49 |
| Se a | 0.3568 | 0.5009 | 0.2280 | 0.0107 | 0.0122 | 0.0190 | 0.0140 | 1.10 |
| Se a | 0.2754 | 0.5013 | 0.3336 | 0.0107 | 0.0125 | 0.0164 | 0.0132 | 1.04 |
| Se a | 0.4062 | 0.5009 | 0.3678 | 0.0075 | 0.0099 | 0.0132 | 0.0102 | 0.80 |
| Se a | 0.3260 | 0.0009 | 0.4459 | 0.0079 | 0.0099 | 0.0137 | 0.0105 | 0.83 |
| Se a | 0.4729 | 0.9999 | 0.2632 | 0.0081 | 0.0108 | 0.0357 | 0.0182 | 1.44 |
| Se a | 0.3642 | 0.0011 | 0.5814 | 0.0090 | 0.0101 | 0.0145 | 0.0112 | 0.88 |
| Se a | 0.3838 | 0.5001 | 0.9351 | 0.0085 | 0.0127 | 0.0356 | 0.0189 | 1.50 |
| Se a | 0.3109 | 0.0011 | 0.8220 | 0.0100 | 0.0136 | 0.0146 | 0.0127 | 1.01 |
| Se a | 0.0535 | 0.9995 | 0.7238 | 0.0096 | 0.0110 | 0.0313 | 0.0173 | 1.37 |
| Se a | 0.2534 | 0.5008 | 0.5539 | 0.0106 | 0.0118 | 0.0183 | 0.0136 | 1.07 |
| Se a | 0.1546 | 0.5003 | 0.6254 | 0.0109 | 0.0136 | 0.0158 | 0.0134 | 1.06 |
| Se a | 0.2794 | 0.5007 | 0.7003 | 0.0080 | 0.0123 | 0.0149 | 0.0117 | 0.93 |
| Se a | 0.1861 | 0.0013 | 0.7542 | 0.0086 | 0.0115 | 0.0151 | 0.0117 | 0.93 |
| Se a | 0.4110 | 0.5009 | 0.7173 | 0.0089 | 0.0105 | 0.0264 | 0.0153 | 1.21 |
| Zr a | 0.0690 | 0.4995 | 0.0763 | 0.0066 | 0.0122 | 0.0133 | 0.0107 | 0.85 |
| Zr a | 0.0274 | 0.9993 | 0.9161 | 0.0071 | 0.0118 | 0.0151 | 0.0113 | 0.89 |
| Zr a | 0.3837 | 0.5011 | 0.4892 | 0.0064 | 0.0104 | 0.0132 | 0.0100 | 0.79 |
| Zr a | 0.3490 | 0.0008 | 0.3248 | 0.0064 | 0.0105 | 0.0153 | 0.0108 | 0.85 |
| Zr a | 0.2377 | 0.5014 | 0.8111 | 0.0065 | 0.0123 | 0.0145 | 0.0111 | 0.88 |
| Zr a | 0.2285 | 0.0010 | 0.6443 | 0.0071 | 0.0123 | 0.0151 | 0.0115 | 0.91 |

| T (K) | Mean U of O | Mean U of Si | Mean U of Se | Mean U of Zr |
| --- | --- | --- | --- | --- |
| 0 | 0.0045 | 0.0023 | 0.0020 | 0.0015 |
| 100 | 0.0082 | 0.0050 | 0.0051 | 0.0040 |
| 200 | 0.0140 | 0.0086 | 0.0094 | 0.0074 |
| 300 | 0.0202 | 0.0123 | 0.0140 | 0.0109 |
| 400 | 0.0266 | 0.0162 | 0.0185 | 0.0144 |
| 600 | 0.0393 | 0.0240 | 0.0277 | 0.0216 |
| 900 | 0.0587 | 0.0358 | 0.0415 | 0.0323 |

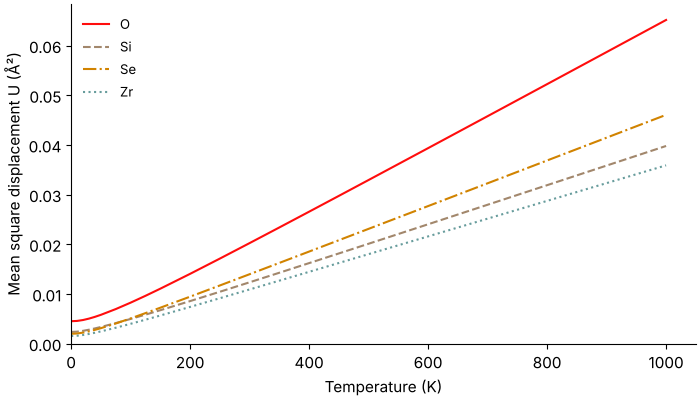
The harmonic mean square displacement along one direction in S2, averaged over directions and over each element's atoms. What remains at 0 K is zero-point motion.

#### The strongest X-ray line, worked through

For 2 0 1, d = 12.3899 Å, so 2θ = 7.13° and sin θ/λ = 0.0404 per Å. Each element's sum is over its atoms in the calculated cell of 45, and holds their phases and thermal factors.

| Element | f (electrons) | Sum, real part | Imaginary part |
| --- | --- | --- | --- |
| O | 7.87 | −2.543 | 0.183 |
| Si | 13.62 | −3.073 | −1.497 |
| Se | 33.52 | 2.545 | 2.237 |
| Zr | 39.23 | 2.999 | 3.267 |

Adding f times each sum gives |F| = 232.0 electrons. The line's strength is |F|² times the number of equivalent reflections, 2, times the Lorentz and polarisation factor (1 + cos²2θ)/(sin²θ·cos θ) = 514.4. Neutrons have the same form without the factor 1 + cos²2θ.

#### Lines

From 2θ = 3.1° to 70°, 445 distinct reflections reach 1% of the strongest for X-rays or for neutrons. These are the 150 strongest. Reflections that overlap are listed apart.

| h k l | d (Å) | 2θ (°) | Equivalents | X-ray F (electrons) | X-ray strength (strongest = 100) | Neutron F (fm) | Neutron strength (strongest = 100) |
| --- | --- | --- | --- | --- | --- | --- | --- |
| 0 0 1 | 22.3411 | 3.95 | 2 | 81.3 | 40.1 | 17.0 | 46.3 |
| 2 0 0 | 14.9768 | 5.90 | 2 | 45.7 | 5.7 | 6.0 | 2.6 |
| 2 0 −1 | 12.4910 | 7.07 | 2 | 129.3 | 31.6 | 26.1 | 34.3 |
| 2 0 1 | 12.3899 | 7.13 | 2 | 232.0 | 100.0 | 38.8 | 74.7 |
| 2 0 −2 | 8.9921 | 9.83 | 2 | 204.4 | 40.7 | 35.0 | 32.1 |
| 2 0 2 | 8.9168 | 9.91 | 2 | 50.9 | 2.5 | 20.8 | 11.2 |
| 4 0 0 | 7.4884 | 11.81 | 2 | 72.5 | 3.5 | 23.2 | 9.8 |
| 0 0 3 | 7.4470 | 11.87 | 2 | 128.3 | 10.9 | 44.3 | 35.4 |
| 4 0 −1 | 7.1190 | 12.42 | 2 | 245.4 | 36.5 | 59.9 | 59.1 |
| 2 0 3 | 6.6450 | 13.31 | 2 | 60.8 | 1.9 | 20.4 | 6.0 |
| 4 0 −2 | 6.2455 | 14.17 | 2 | 82.3 | 3.1 | 26.3 | 8.8 |
| 0 0 4 | 5.5853 | 15.85 | 2 | 80.4 | 2.4 | 27.5 | 7.7 |
| 6 0 −1 | 4.8812 | 18.16 | 2 | 170.1 | 8.1 | 38.2 | 11.3 |
| 6 0 −2 | 4.5728 | 19.40 | 2 | 155.7 | 5.9 | 30.3 | 6.3 |
| 6 0 −3 | 4.1637 | 21.32 | 2 | 160.5 | 5.2 | 36.5 | 7.6 |
| 4 0 5 | 3.8223 | 23.25 | 2 | 149.2 | 3.7 | 41.3 | 8.2 |
| 8 0 −1 | 3.6980 | 24.05 | 2 | 281.8 | 12.4 | 76.4 | 26.4 |
| 8 0 −2 | 3.5595 | 25.00 | 2 | 157.0 | 3.5 | 50.3 | 10.6 |
| 1 1 1 | 3.5187 | 25.29 | 4 | 54.7 | 0.8 | 35.9 | 10.5 |
| 1 1 2 | 3.3942 | 26.24 | 4 | 81.0 | 1.7 | 26.9 | 5.5 |
| 8 0 −3 | 3.3570 | 26.53 | 2 | 239.2 | 7.3 | 63.7 | 15.2 |
| 4 0 −6 | 3.3458 | 26.62 | 2 | 186.1 | 4.4 | 50.7 | 9.6 |
| 6 0 −5 | 3.3440 | 26.64 | 2 | 164.8 | 3.4 | 43.9 | 7.1 |
| 3 1 −1 | 3.3413 | 26.66 | 4 | 63.0 | 1.0 | 27.1 | 5.4 |
| 3 1 −2 | 3.2359 | 27.54 | 4 | 57.0 | 0.8 | 31.8 | 7.0 |
| 1 1 −3 | 3.2159 | 27.72 | 4 | 107.7 | 2.7 | 32.6 | 7.3 |
| 2 0 −7 | 3.1271 | 28.52 | 2 | 223.8 | 5.4 | 59.8 | 11.6 |
| 5 1 0 | 3.0793 | 28.97 | 4 | 97.5 | 2.0 | 38.1 | 9.2 |
| 1 1 −4 | 3.0057 | 29.70 | 4 | 171.4 | 5.9 | 48.3 | 14.1 |
| 1 1 4 | 3.0029 | 29.73 | 4 | 295.8 | 17.4 | 82.8 | 41.3 |
| 6 0 6 | 2.9723 | 30.04 | 2 | 436.9 | 18.6 | 130.2 | 50.0 |
| 10 0 −1 | 2.9722 | 30.04 | 2 | 238.2 | 5.5 | 73.7 | 16.0 |
| 5 1 −2 | 2.9720 | 30.04 | 4 | 111.1 | 2.4 | 32.9 | 6.4 |
| 10 0 1 | 2.9654 | 30.11 | 2 | 220.5 | 4.7 | 61.2 | 11.0 |
| 5 1 2 | 2.9651 | 30.11 | 4 | 158.6 | 4.9 | 52.2 | 16.0 |
| 4 0 −7 | 2.9454 | 30.32 | 2 | 173.4 | 2.9 | 51.0 | 7.6 |
| 3 1 4 | 2.8866 | 30.95 | 4 | 322.0 | 18.9 | 80.3 | 36.0 |
| 8 0 5 | 2.8575 | 31.28 | 2 | 350.6 | 11.0 | 100.2 | 27.5 |
| 5 1 −3 | 2.8501 | 31.36 | 4 | 214.6 | 8.2 | 68.6 | 25.6 |
| 5 1 3 | 2.8411 | 31.46 | 4 | 208.0 | 7.6 | 54.9 | 16.3 |
| 0 0 8 | 2.7926 | 32.02 | 2 | 142.2 | 1.7 | 47.3 | 5.9 |
| 1 1 −5 | 2.7875 | 32.08 | 4 | 277.1 | 13.0 | 78.0 | 31.8 |
| 10 0 −3 | 2.7875 | 32.08 | 2 | 121.0 | 1.2 | 45.6 | 5.4 |
| 1 1 5 | 2.7847 | 32.12 | 4 | 170.9 | 4.9 | 40.5 | 8.6 |
| 7 1 0 | 2.7503 | 32.53 | 4 | 351.5 | 20.3 | 101.0 | 51.9 |
| 2 0 −8 | 2.7497 | 32.54 | 2 | 385.6 | 12.2 | 113.6 | 32.8 |
| 7 1 −1 | 2.7316 | 32.76 | 4 | 165.0 | 4.4 | 45.2 | 10.2 |
| 7 1 1 | 2.7278 | 32.81 | 4 | 279.4 | 12.6 | 79.3 | 31.5 |
| 5 1 −4 | 2.7017 | 33.13 | 4 | 340.5 | 18.3 | 89.6 | 39.5 |
| 6 0 −7 | 2.6998 | 33.16 | 2 | 254.4 | 5.1 | 63.0 | 9.7 |
| 7 1 2 | 2.6671 | 33.57 | 4 | 337.1 | 17.4 | 90.9 | 39.6 |
| 10 0 4 | 2.6301 | 34.06 | 2 | 187.4 | 2.6 | 49.9 | 5.8 |
| 4 0 −8 | 2.6242 | 34.14 | 2 | 347.0 | 8.9 | 90.3 | 19.0 |
| 7 1 −3 | 2.5847 | 34.68 | 4 | 327.8 | 15.3 | 89.1 | 35.8 |
| 1 1 −6 | 2.5759 | 34.80 | 4 | 223.8 | 7.1 | 78.9 | 27.9 |
| 7 1 3 | 2.5753 | 34.81 | 4 | 259.8 | 9.6 | 64.1 | 18.5 |
| 1 1 6 | 2.5733 | 34.84 | 4 | 126.1 | 2.2 | 43.5 | 8.5 |
| 5 1 5 | 2.5302 | 35.45 | 4 | 210.1 | 6.0 | 67.2 | 19.6 |
| 9 1 0 | 2.4408 | 36.79 | 4 | 245.6 | 7.6 | 68.4 | 18.9 |
| 9 1 1 | 2.4247 | 37.05 | 4 | 160.1 | 3.2 | 37.5 | 5.6 |
| 5 1 −6 | 2.3782 | 37.80 | 4 | 159.4 | 3.0 | 46.6 | 8.4 |
| 1 1 7 | 2.3763 | 37.83 | 4 | 168.6 | 3.4 | 39.0 | 5.9 |
| 4 0 −9 | 2.3625 | 38.06 | 2 | 158.2 | 1.5 | 57.6 | 6.3 |
| 7 1 −5 | 2.3481 | 38.30 | 4 | 255.2 | 7.5 | 67.3 | 17.0 |
| 3 1 −7 | 2.3233 | 38.73 | 4 | 132.8 | 2.0 | 40.5 | 6.1 |
| 3 1 7 | 2.3165 | 38.85 | 4 | 192.9 | 4.1 | 45.3 | 7.6 |
| 9 1 4 | 2.2313 | 40.39 | 4 | 201.8 | 4.2 | 65.4 | 14.6 |
| 5 1 −7 | 2.2210 | 40.59 | 4 | 171.0 | 3.0 | 56.4 | 10.8 |
| 7 1 6 | 2.2063 | 40.87 | 4 | 148.1 | 2.2 | 51.0 | 8.7 |
| 12 0 5 | 2.1710 | 41.56 | 2 | 277.0 | 3.7 | 74.2 | 9.0 |
| 11 1 1 | 2.1581 | 41.82 | 4 | 174.4 | 2.9 | 43.4 | 6.1 |
| 3 1 −8 | 2.1554 | 41.88 | 4 | 213.7 | 4.3 | 55.8 | 10.0 |
| 3 1 8 | 2.1492 | 42.01 | 4 | 157.9 | 2.3 | 47.6 | 7.2 |
| 9 1 −5 | 2.1478 | 42.03 | 4 | 208.1 | 4.0 | 52.8 | 8.9 |
| 14 0 2 | 2.0979 | 43.08 | 2 | 286.3 | 3.6 | 90.4 | 12.5 |
| 11 1 −3 | 2.0870 | 43.32 | 4 | 153.7 | 2.1 | 46.7 | 6.6 |
| 12 0 −6 | 2.0818 | 43.43 | 2 | 206.0 | 1.8 | 71.0 | 7.6 |
| 11 1 3 | 2.0792 | 43.49 | 4 | 143.3 | 1.8 | 51.1 | 7.9 |
| 7 1 7 | 2.0777 | 43.52 | 4 | 195.5 | 3.3 | 62.0 | 11.5 |
| 5 1 8 | 2.0640 | 43.83 | 4 | 216.3 | 4.0 | 67.8 | 13.6 |
| 10 0 −8 | 2.0516 | 44.11 | 2 | 349.7 | 5.1 | 97.3 | 13.9 |
| 14 0 3 | 2.0516 | 44.11 | 2 | 247.2 | 2.6 | 68.8 | 6.9 |
| 9 1 −6 | 2.0473 | 44.20 | 4 | 171.4 | 2.4 | 53.3 | 8.3 |
| 1 1 9 | 2.0359 | 44.46 | 4 | 259.5 | 5.5 | 80.3 | 18.6 |
| 11 1 −4 | 2.0272 | 44.66 | 4 | 245.0 | 4.9 | 69.6 | 13.9 |
| 3 1 −9 | 2.0031 | 45.23 | 4 | 190.1 | 2.9 | 59.8 | 10.0 |
| 3 1 9 | 1.9975 | 45.37 | 4 | 213.3 | 3.6 | 69.1 | 13.3 |
| 7 1 −8 | 1.9651 | 46.16 | 4 | 142.2 | 1.5 | 45.5 | 5.6 |
| 4 0 11 | 1.9559 | 46.39 | 2 | 246.1 | 2.3 | 77.4 | 8.1 |
| 9 1 7 | 1.9328 | 46.97 | 4 | 186.2 | 2.5 | 65.0 | 11.1 |
| 13 1 1 | 1.9307 | 47.03 | 4 | 261.9 | 5.0 | 77.2 | 15.7 |
| 5 1 9 | 1.9284 | 47.09 | 4 | 314.1 | 7.1 | 104.4 | 28.5 |
| 14 0 5 | 1.9232 | 47.22 | 2 | 256.1 | 2.4 | 75.3 | 7.4 |
| 1 1 −10 | 1.8938 | 48.00 | 4 | 176.5 | 2.2 | 57.9 | 8.5 |
| 1 1 10 | 1.8920 | 48.05 | 4 | 136.9 | 1.3 | 46.3 | 5.4 |
| 11 1 6 | 1.8690 | 48.68 | 4 | 179.0 | 2.1 | 52.3 | 6.8 |
| 3 1 −10 | 1.8659 | 48.76 | 4 | 225.7 | 3.4 | 75.0 | 13.9 |
| 7 1 −9 | 1.8479 | 49.27 | 4 | 179.8 | 2.1 | 53.4 | 6.9 |
| 16 0 2 | 1.8437 | 49.39 | 2 | 275.2 | 2.5 | 77.4 | 7.2 |
| 7 1 9 | 1.8376 | 49.57 | 4 | 185.4 | 2.2 | 51.5 | 6.4 |
| 13 1 −4 | 1.8361 | 49.61 | 4 | 187.7 | 2.3 | 51.1 | 6.3 |
| 16 0 3 | 1.8118 | 50.32 | 2 | 225.1 | 1.6 | 73.9 | 6.4 |
| 11 1 −7 | 1.8002 | 50.67 | 4 | 157.2 | 1.5 | 53.5 | 6.6 |
| 0 2 0 | 1.7945 | 50.84 | 2 | 857.2 | 22.3 | 294.8 | 100.0 |
| 11 1 7 | 1.7885 | 51.02 | 4 | 159.4 | 1.5 | 55.6 | 7.1 |
| 13 1 −5 | 1.7837 | 51.17 | 4 | 159.9 | 1.5 | 56.0 | 7.1 |
| 13 1 5 | 1.7741 | 51.47 | 4 | 149.6 | 1.3 | 53.3 | 6.4 |
| 12 0 −9 | 1.7679 | 51.66 | 2 | 401.6 | 4.7 | 130.8 | 19.2 |
| 1 1 11 | 1.7638 | 51.79 | 4 | 160.0 | 1.5 | 50.0 | 5.6 |
| 4 2 −1 | 1.7402 | 52.55 | 4 | 167.0 | 1.6 | 56.5 | 7.0 |
| 15 1 −2 | 1.7263 | 53.00 | 4 | 244.0 | 3.3 | 80.3 | 13.9 |
| 16 0 5 | 1.7213 | 53.17 | 2 | 316.3 | 2.7 | 107.8 | 12.4 |
| 13 1 6 | 1.7148 | 53.39 | 4 | 147.5 | 1.2 | 52.7 | 5.9 |
| 15 1 −3 | 1.7021 | 53.82 | 4 | 252.7 | 3.4 | 80.4 | 13.5 |
| 5 1 11 | 1.6919 | 54.17 | 4 | 205.8 | 2.2 | 69.1 | 9.9 |
| 1 1 −12 | 1.6508 | 55.63 | 4 | 229.6 | 2.6 | 79.2 | 12.5 |
| 15 1 −5 | 1.6299 | 56.41 | 4 | 139.7 | 0.9 | 59.4 | 6.9 |
| 7 1 11 | 1.6294 | 56.42 | 4 | 257.6 | 3.2 | 93.8 | 17.1 |
| 6 0 13 | 1.6206 | 56.76 | 2 | 241.0 | 1.4 | 86.2 | 7.2 |
| 8 2 −1 | 1.6147 | 56.99 | 4 | 206.1 | 2.0 | 73.6 | 10.4 |
| 13 1 8 | 1.5874 | 58.06 | 4 | 141.4 | 0.9 | 58.1 | 6.3 |
| 2 0 14 | 1.5853 | 58.14 | 2 | 218.3 | 1.1 | 76.2 | 5.4 |
| 15 1 −6 | 1.5849 | 58.16 | 4 | 163.9 | 1.2 | 64.3 | 7.7 |
| 8 2 −3 | 1.5828 | 58.24 | 4 | 177.6 | 1.4 | 61.1 | 6.9 |
| 12 0 −11 | 1.5822 | 58.27 | 2 | 194.7 | 0.8 | 82.5 | 6.3 |
| 17 1 0 | 1.5819 | 58.28 | 4 | 116.1 | 0.6 | 54.2 | 5.4 |
| 12 0 11 | 1.5687 | 58.82 | 2 | 281.0 | 1.7 | 87.1 | 6.9 |
| 17 1 −2 | 1.5679 | 58.85 | 4 | 228.1 | 2.3 | 84.4 | 13.0 |
| 4 0 −14 | 1.5635 | 59.03 | 2 | 234.6 | 1.2 | 84.3 | 6.4 |
| 2 2 −7 | 1.5565 | 59.33 | 4 | 168.2 | 1.2 | 57.1 | 5.9 |
| 10 2 −1 | 1.5365 | 60.18 | 4 | 174.3 | 1.3 | 67.7 | 8.1 |
| 6 2 6 | 1.5364 | 60.18 | 4 | 325.9 | 4.4 | 122.0 | 26.2 |
| 10 2 1 | 1.5355 | 60.22 | 4 | 164.2 | 1.1 | 57.0 | 5.7 |
| 3 1 13 | 1.5299 | 60.46 | 4 | 118.8 | 0.6 | 55.7 | 5.4 |
| 8 2 5 | 1.5199 | 60.90 | 4 | 263.8 | 2.8 | 94.3 | 15.4 |
| 2 2 −8 | 1.5028 | 61.67 | 4 | 292.3 | 3.4 | 106.9 | 19.4 |
| 6 2 −7 | 1.4946 | 62.05 | 4 | 196.4 | 1.5 | 60.4 | 6.1 |
| 15 1 −8 | 1.4851 | 62.49 | 4 | 161.6 | 1.0 | 73.5 | 9.0 |
| 10 0 13 | 1.4850 | 62.49 | 2 | 239.7 | 1.1 | 90.3 | 6.8 |
| 4 2 −8 | 1.4814 | 62.66 | 4 | 267.1 | 2.7 | 85.7 | 12.2 |
| 14 0 11 | 1.4666 | 63.37 | 2 | 232.2 | 1.0 | 85.7 | 6.0 |
| 17 1 −6 | 1.4601 | 63.68 | 4 | 143.5 | 0.8 | 57.8 | 5.4 |
| 3 1 −14 | 1.4445 | 64.45 | 4 | 166.2 | 1.0 | 60.0 | 5.7 |
| 7 1 −14 | 1.3837 | 67.66 | 4 | 150.8 | 0.7 | 61.8 | 5.7 |
| 12 2 5 | 1.3834 | 67.67 | 4 | 220.3 | 1.6 | 71.0 | 7.5 |
| 14 2 2 | 1.3639 | 68.77 | 4 | 225.3 | 1.6 | 85.1 | 10.5 |
| 12 2 −6 | 1.3594 | 69.03 | 4 | 162.8 | 0.8 | 67.0 | 6.5 |
| 11 1 −13 | 1.3517 | 69.48 | 4 | 183.1 | 1.0 | 62.7 | 5.6 |
| 14 2 3 | 1.3509 | 69.53 | 4 | 199.4 | 1.2 | 66.4 | 6.3 |
| 10 2 −8 | 1.3509 | 69.53 | 4 | 280.4 | 2.4 | 93.4 | 12.5 |

### Limits

Texture, absorption, anomalous scattering and diffuse scattering are left out. No separate long-range electric term is added to the phonons, so the splitting of longitudinal from transverse optical modes is missing at Γ and rough near it.



Further known sources of error: the form of the fit or interpolation; the mesh of k-points or wave vectors.

## Optical properties of Zr2Si3Se9O in polymorph S2

It is one ordered structure, in space group Cm.

#### Set-up

The cell has 45 atoms, and these vectors in Å, which fix the axes x, y and z and all fractional coordinates: a₁ = (3.5826, -0.0006, 0.0002); a₂ = (-1.7934, 14.8788, 0.0081); a₃ = (-0.0022, -0.2205, 22.2808). The ground state is that of r²SCAN+rVV10 in VASP, at 600 eV on a 5×1×1 mesh, with 288 valence electrons.

```
       N       E                     dE             d eps       ncg     rms          rms(c)
DAV:   1    -0.674940852751E+03   -0.67494E+03   -0.13018E+01  1424   0.114E+01    0.570E+00
DAV:   2    -0.674504804071E+03    0.43605E+00   -0.91497E-01  1584   0.393E+00    0.353E+00
DAV:   3    -0.674510607732E+03   -0.58037E-02   -0.57223E-01  1592   0.192E+00    0.130E+00
DAV:   4    -0.674507417563E+03    0.31902E-02   -0.73807E-02  1704   0.115E+00    0.362E-01
DAV:   5    -0.674507452768E+03   -0.35205E-04   -0.16938E-02  1568   0.353E-01    0.144E-01
DAV:   6    -0.674507219017E+03    0.23375E-03   -0.23474E-03  1672   0.183E-01    0.704E-02
DAV:   7    -0.674507274497E+03   -0.55480E-04   -0.95477E-04  1696   0.107E-01    0.363E-02
DAV:   8    -0.674507290871E+03   -0.16374E-04   -0.15926E-04  1400   0.637E-02    0.147E-02
DAV:   9    -0.674507325498E+03   -0.34627E-04   -0.85557E-05  1368   0.246E-02    0.122E-02
DAV:  10    -0.674507339459E+03   -0.13960E-04   -0.14917E-05   976   0.211E-02    0.480E-03
DAV:  11    -0.674507359997E+03   -0.20539E-04   -0.21291E-05  1096   0.136E-02    0.334E-03
DAV:  12    -0.674507366407E+03   -0.64095E-05   -0.50959E-06   856   0.124E-02
   1 F= -.67450737E+03 E0= -.67450737E+03  d E =-.642350E-38
```

Its density was then held while many empty bands were found on other meshes. ε₂ is the sum of the squared dipoles of all the vertical transitions at each energy, broadened by Gaussians of 0.1 eV, since tetrahedra need too much memory in so large a cell. This treats electrons and holes as independent, so it has no excitons, no local fields and no transitions that need a phonon. These are the optical run's main settings.

```
ENCUT = 600
NBANDS = 473
ISMEAR = 0
SIGMA = 0.1
METAGGA = R2SCAN
LUSE_VDW = True
BPARAM = 11.95
CPARAM = 0.0093
ICHARG = 11
LOPTICS = True
OMEGAMAX = 120
NEDOS = 12001
CSHIFT = 1e-06
```

#### Convergence

Both meshes are moved off Γ by half a step, along each axis that has more than one point. A point that lies right on a light band's edge gives that edge too much weight. Here the edge isn't at Γ, so the mesh whose least direct gap is nearer the true one may overshoot, and the other fall short.

On the 7×1×1 mesh VASP's real part begins with the static tensor:

```
  frequency dependent      REAL DIELECTRIC FUNCTION (independent particle, no local field effects) density-density
     E(ev)        X           Y           Z
    0.000000    7.819605    5.994232    7.549275
```

On the 9×2×2 mesh VASP's real part begins with the static tensor:

```
  frequency dependent      REAL DIELECTRIC FUNCTION (independent particle, no local field effects) density-density
     E(ev)        X           Y           Z
    0.000000    8.397203    5.969040    7.541994
```

| Mesh | Distinct points | Bands | Complete to (eV) | Least direct gap (eV) | ε₁(0) along x | Along y | Along z | Mean |
| --- | --- | --- | --- | --- | --- | --- | --- | --- |
| 7×1×1 | 4 | 480 | 22.01 | 1.187 | 7.817 | 5.993 | 7.547 | 7.119 |
| 9×2×2 | 18 | 480 | 21.77 | 0.991 | 8.392 | 5.968 | 7.539 | 7.300 |

A run is complete up to its top band's lowest level, measured from the valence top. VASP rounds the number of bands up to suit its processors, so two meshes can have unlike numbers. The finer mesh is the one used from here on. As a check, the static limit was also summed directly from the dipoles at the mesh's points, as ε = 1 + (8π e²/V) Σ w r²/ΔE, where r² is the squared dipole as a mean over x, y and z, with e² = 14.400 eV Å, V = 1187.65 Å³ and w each point's weight with its spins. That gives 7.300, against 7.303 from VASP. Up to 19 eV, where both runs are complete, this sum is 7.050 on the coarser mesh and 7.231 on the finer. The table shows how this sum and the oscillator strengths build up with the transitions' energy.

| Up to (eV) | ε₁(0) so far | Electrons' worth of strength |
| --- | --- | --- |
| 1 | 1.004 | 0.00 |
| 2 | 1.546 | 1.07 |
| 3 | 2.248 | 4.98 |
| 4 | 2.978 | 12.89 |
| 5 | 4.080 | 32.18 |
| 6 | 5.011 | 56.35 |
| 7 | 5.651 | 79.34 |
| 8 | 6.075 | 99.77 |
| 10 | 6.659 | 139.86 |
| 12 | 6.966 | 171.25 |
| 14 | 7.114 | 192.49 |
| 16 | 7.184 | 205.88 |
| 18 | 7.220 | 214.68 |
| 20 | 7.240 | 221.04 |
| 22 | 7.253 | 225.86 |
| 24 | 7.261 | 229.30 |
| 26 | 7.264 | 231.14 |
| 28 | 7.266 | 231.99 |
| 30 | 7.271 | 235.86 |
| all | 7.300 | 263.44 |

A complete set of bands would give about the cell's 288 electrons, so 25 are missing, all in transitions above 21.77 eV. One electron's strength at the energy ΔE adds (4π e² ħ²/mV)/ΔE² = 1.16 eV²/ΔE² to the static permittivity. So the permittivity here is too low, by at most 25 × 1.16/21.77² = 0.06, and by less as far as those transitions lie higher.

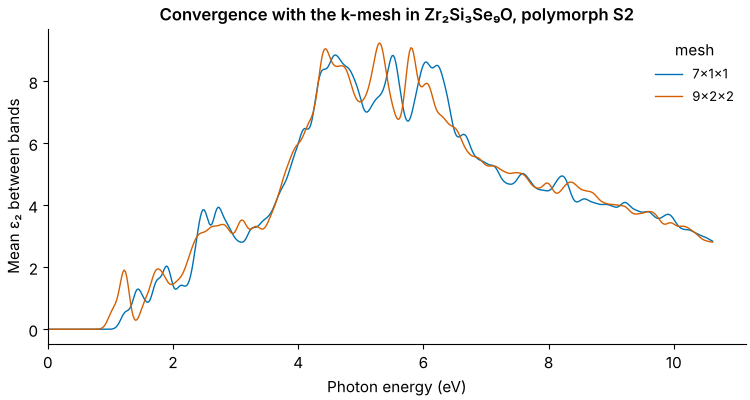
The mean ε₂ of transitions between bands on each k-mesh, as calculated, with no shift and no further smoothing.

#### The gap

The band edges were sought on the finer mesh and in a further run at the held density, at Γ and at the band edges' own points. These are VASP's levels in eV round the gap, where the edges and the least direct gap lie.

```
 k-point     2 :       0.0000    0.0000    0.0000
  band No.  band energies     occupation
    143       2.8093      2.00000
    144       2.8310      2.00000
    145       3.4792      0.00000
    146       3.5085      0.00000
 k-point     3 :       0.0000    0.5000    0.0000
  band No.  band energies     occupation
    143       2.8024      2.00000
    144       2.8285      2.00000
    145       3.4576      0.00000
    146       3.5068      0.00000
```

So r²SCAN+rVV10 has the valence top at Γ and the conduction bottom at (0, 0.5, 0), and its gap is 3.4576 − 2.8310 = 0.627 eV. The least direct gap is 0.629 eV, at (0, 0.5, 0).

A semilocal functional tends to make gaps too narrow, so the levels were calculated again in the hybrid HSE06. A gap needs fewer k-points than a spectrum does. It was run at 500 eV on a 6×2×1 mesh, with the band edges' own points added at no weight where the mesh lacks them. r²SCAN was run first with the same settings and no rVV10, to give the starting orbitals and a gap to compare with.

```
 k-point     1 :       0.0000    0.0000    0.0000
  band No.  band energies     occupation
    143       2.8124      2.00000
    144       2.8343      2.00000
    145       3.5065      0.00000
    146       3.5350      0.00000
 k-point     5 :       0.0000    0.5000    0.0000
  band No.  band energies     occupation
    143       2.8053      2.00000
    144       2.8318      2.00000
    145       3.4850      0.00000
    146       3.5338      0.00000
```

Its gap is 3.4850 − 2.8343 = 0.651 eV, and its least direct gap among these few points 0.653 eV. The hybrid then took these settings and cycles.

```
ENCUT = 500
NBANDS = 176
GGA = PE
LHFCALC = True
HFSCREEN = 0.20787
PRECFOCK = Fast
```

```
       N       E                     dE             d eps       ncg     rms          rms(c)
DAV:   1    -0.316509970058E+03   -0.31651E+03   -0.12358E+01  3160   0.997E+00    0.328E+00
DAV:   2    -0.316634161642E+03   -0.12419E+00   -0.57892E-01  4128   0.212E+00    0.292E+00
DAV:   3    -0.316635239260E+03   -0.10776E-02   -0.49069E-02  4072   0.620E-01    0.230E+00
DAV:   4    -0.316635617516E+03   -0.37826E-03   -0.19246E-02  3672   0.341E-01    0.180E+00
DAV:   5    -0.316639053222E+03   -0.34357E-02   -0.11230E-02  3888   0.265E-01    0.140E+00
DAV:   6    -0.316643200493E+03   -0.41473E-02   -0.41273E-03  2840   0.169E-01    0.108E+00
DAV:   7    -0.316645816572E+03   -0.26161E-02   -0.18713E-03  1872   0.129E-01    0.835E-01
DAV:   8    -0.316647542442E+03   -0.17259E-02   -0.12480E-03  1976   0.137E-01    0.644E-01
DAV:   9    -0.316648632102E+03   -0.10897E-02   -0.87403E-04  1760   0.120E-01    0.497E-01
DAV:  10    -0.316649461892E+03   -0.82979E-03   -0.63655E-04  1744   0.111E-01    0.385E-01
DAV:  11    -0.316649986188E+03   -0.52430E-03   -0.39666E-04  1712   0.901E-02    0.299E-01
DAV:  12    -0.316650425530E+03   -0.43934E-03   -0.30724E-04  1712   0.797E-02
   1 F= -.31665043E+03 E0= -.31665043E+03  d E =-.729020E-29
```

These are its levels at every point that was run.

```
 k-point     1 :       0.0000    0.0000    0.0000
  band No.  band energies     occupation
    143       2.5873      2.00000
    144       2.6109      2.00000
    145       3.6649      0.00000
    146       3.7009      0.00000
 k-point     2 :       0.1667    0.0000    0.0000
  band No.  band energies     occupation
    143       1.7492      2.00000
    144       1.8439      2.00000
    145       4.4120      0.00000
    146       4.4336      0.00000
 k-point     3 :       0.3333    0.0000    0.0000
  band No.  band energies     occupation
    143       1.5800      2.00000
    144       1.6538      2.00000
    145       4.3815      0.00000
    146       4.4492      0.00000
 k-point     4 :       0.5000    0.0000    0.0000
  band No.  band energies     occupation
    143       1.3618      2.00000
    144       1.5585      2.00000
    145       4.2966      0.00000
    146       4.3141      0.00000
 k-point     5 :       0.0000    0.5000    0.0000
  band No.  band energies     occupation
    143       2.5797      2.00000
    144       2.6082      2.00000
    145       3.6470      0.00000
    146       3.6944      0.00000
 k-point     6 :       0.1667    0.5000    0.0000
  band No.  band energies     occupation
    143       1.7271      2.00000
    144       1.8292      2.00000
    145       4.3968      0.00000
    146       4.4434      0.00000
 k-point     7 :       0.3333    0.5000    0.0000
  band No.  band energies     occupation
    143       1.5759      2.00000
    144       1.6106      2.00000
    145       4.3819      0.00000
    146       4.4558      0.00000
 k-point     8 :       0.5000    0.5000    0.0000
  band No.  band energies     occupation
    143       1.3629      2.00000
    144       1.5583      2.00000
    145       4.2965      0.00000
    146       4.3136      0.00000
```

The valence top lies at Γ and the conduction bottom at (0, 0.5, 0), so the gap is 3.6470 − 2.6109 = 1.036 eV. Among these points the least direct gap is 1.039 eV, at (0, 0.5, 0). At the same settings the hybrid thus changes the gap by +0.385 eV. Those settings, with no rVV10, a lower cutoff and fewer points, take the gap from r²SCAN+rVV10's 0.627 to 0.651 eV, which no error bar here covers. Against the gap of the spectrum's own bands, HSE06's lies 1.0361 − 0.6266 = 0.4095 eV higher. Moving all their empty levels up by that puts their least direct gap at 0.629 + 0.410 = 1.04 eV.

For an error bar both were run again on a 4×1×1 mesh. First r²SCAN, then HSE06:

```
 k-point     1 :       0.0000    0.0000    0.0000
  band No.  band energies     occupation
    143       2.8205      2.00000
    144       2.8415      2.00000
    145       3.5072      0.00000
    146       3.5350      0.00000
 k-point     4 :       0.0000    0.5000    0.0000
  band No.  band energies     occupation
    143       2.8134      2.00000
    144       2.8394      2.00000
    145       3.4854      0.00000
    146       3.5342      0.00000
```

```
 k-point     1 :       0.0000    0.0000    0.0000
  band No.  band energies     occupation
    143       2.5794      2.00000
    144       2.6020      2.00000
    145       3.6768      0.00000
    146       3.7122      0.00000
 k-point     4 :       0.0000    0.5000    0.0000
  band No.  band energies     occupation
    143       2.5717      2.00000
    144       2.5997      2.00000
    145       3.6585      0.00000
    146       3.7059      0.00000
```

Here the gaps are 3.4854 − 2.8415 = 0.644 eV and 3.6585 − 2.6020 = 1.057 eV, so the hybrid's change is +0.413 eV. HSE06's gaps on the two meshes differ by |1.0361 − 1.0565| = 0.0204 eV.

Heavy atoms' orbitals make up part of the band edges, so r²SCAN was also run with spinors and spin–orbit coupling, self-consistently on a 3×1×1 mesh with the band edges' own points added. These are the edges without the coupling, and then with it, where each level holds one electron.

```
 k-point     1 :       0.0000    0.0000    0.0000
  band No.  band energies     occupation
    143       2.8296      2.00000
    144       2.8493      2.00000
    145       3.5119      0.00000
    146       3.5379      0.00000
 k-point     3 :       0.0000    0.5000    0.0000
  band No.  band energies     occupation
    143       2.8218      2.00000
    144       2.8483      2.00000
    145       3.4889      0.00000
    146       3.5390      0.00000
```

```
 k-point     1 :       0.0000    0.0000    0.0000
  band No.  band energies     occupation
    285       2.8446      1.00000
    286       2.8446      1.00000
    287       2.8734      1.00000
    288       2.8734      1.00000
    289       3.5156      0.00000
    290       3.5157      0.00000
    291       3.5423      0.00000
    292       3.5423      0.00000
 k-point     4 :       0.0000    0.5000    0.0000
  band No.  band energies     occupation
    285       2.8384      1.00000
    286       2.8385      1.00000
    287       2.8689      1.00000
    288       2.8690      1.00000
    289       3.4925      0.00000
    290       3.4925      0.00000
    291       3.5437      0.00000
    292       3.5438      0.00000
```

The gap goes from 3.4889 − 2.8493 = 0.640 eV to 3.4925 − 2.8734 = 0.619 eV, a change of -0.020 eV. Added to HSE06's gap, that gives 1.02 eV. The spectrum below leaves the coupling out.

#### Which transitions are allowed

A transition's oscillator strength along an axis is f = ΔE |r|² / (ħ²/2m), with r the dipole between its two states, read from VASP's file WAVEDER. It is added up over degenerate levels, for one spin. ħ²/2m is 3.810 eV Å². Here and below, physical constants are CODATA's. V1 is the highest filled band and C1 the lowest empty one. Here a transition counts as allowed if f reaches 0.05 along some axis, as forbidden if it stays under 0.001, and as weak in between. These are the lowest at the points of the further run, among those from at most the 11 highest filled bands to at most the 7 lowest empty ones, with r²SCAN+rVV10's own energies.

At (0.056, 0.25, 0.25):

| ΔE (eV) | From | To | r² along x, y, z (Å²) | f along x | f along y | f along z | Kind |
| --- | --- | --- | --- | --- | --- | --- | --- |
| 0.991 | V1 (Se p 86%) | C1 (Zr d 60% and Se p 27%) | 0.0628, 0.0061, 0.0089 | 0.0163 | 0.0016 | 0.0023 | weak |
| 1.001 | V2 (Se p 86%) | C1 (Zr d 60% and Se p 27%) | 0.2634, 0.0155, 0.0205 | 0.0692 | 0.0041 | 0.0054 | allowed |
| 1.025 | V3 (Se p 87%) | C1 (Zr d 60% and Se p 27%) | 0.1803, 0.0594, 0.0046 | 0.0485 | 0.0160 | 0.0012 | weak |
| 1.037 | V1 (Se p 86%) | C2 (Zr d 60% and Se p 25%) | 0.0107, 0.0010, 0.0071 | 0.0029 | 0.0003 | 0.0019 | weak |
| 1.047 | V2 (Se p 86%) | C2 (Zr d 60% and Se p 25%) | 0.1477, 0.0131, 0.0117 | 0.0406 | 0.0036 | 0.0032 | weak |
| 1.071 | V3 (Se p 87%) | C2 (Zr d 60% and Se p 25%) | 0.0691, 0.0092, 0.0157 | 0.0194 | 0.0026 | 0.0044 | weak |
| 1.074 | V1 (Se p 86%) | C3 (Zr d 59% and Se p 27%) | 0.3184, 0.0147, 0.0475 | 0.0897 | 0.0041 | 0.0134 | allowed |
| 1.083 | V2 (Se p 86%) | C3 (Zr d 59% and Se p 27%) | 0.1044, 0.0079, 0.0003 | 0.0297 | 0.0022 | 0.0001 | weak |
| 1.107 | V3 (Se p 87%) | C3 (Zr d 59% and Se p 27%) | 0.2091, 0.0137, 0.0007 | 0.0608 | 0.0040 | 0.0002 | allowed |
| 1.182 | V1 (Se p 86%) | C4 (Zr d 60% and Se p 24%) | 0.1561, 0.0066, 0.0239 | 0.0484 | 0.0021 | 0.0074 | weak |
| 1.191 | V2 (Se p 86%) | C4 (Zr d 60% and Se p 24%) | 0.8805, 0.0039, 0.0032 | 0.2753 | 0.0012 | 0.0010 | allowed |
| 1.212 | V1 (Se p 86%) | C5 (Zr d 60% and Se p 25%) | 0.5599, 0.0004, 0.0177 | 0.1781 | 0.0001 | 0.0056 | allowed |

At Γ:

| ΔE (eV) | From | To | r² along x, y, z (Å²) | f along x | f along y | f along z | Kind |
| --- | --- | --- | --- | --- | --- | --- | --- |
| 0.648 | V1 (Se p 93%) | C1 (Zr d 60% and Se p 23%) | 0.2511, 0.0000, 0.0000 | 0.0427 | 0.0000 | 0.0000 | weak |
| 0.670 | V2 (Se p 92%) | C1 (Zr d 60% and Se p 23%) | 1.8207, 0.0000, 0.0000 | 0.3201 | 0.0000 | 0.0000 | allowed |
| 0.678 | V1 (Se p 93%) | C2 (Zr d 60% and Se p 23%) | 1.5759, 0.0000, 0.0000 | 0.2802 | 0.0000 | 0.0000 | allowed |
| 0.697 | V3 (Se p 93%) | C1 (Zr d 60% and Se p 23%) | 0.8602, 0.0000, 0.0000 | 0.1573 | 0.0000 | 0.0000 | allowed |
| 0.699 | V2 (Se p 92%) | C2 (Zr d 60% and Se p 23%) | 0.8161, 0.0000, 0.0000 | 0.1498 | 0.0000 | 0.0000 | allowed |
| 0.722 | V1 (Se p 93%) | C3 (Zr d 61% and Se p 22%) | 7.0718, 0.0000, 0.0000 | 1.3407 | 0.0000 | 0.0000 | allowed |
| 0.726 | V3 (Se p 93%) | C2 (Zr d 60% and Se p 23%) | 1.0759, 0.0000, 0.0000 | 0.2051 | 0.0000 | 0.0000 | allowed |
| 0.744 | V2 (Se p 92%) | C3 (Zr d 61% and Se p 22%) | 0.0579, 0.0000, 0.0001 | 0.0113 | 0.0000 | 0.0000 | weak |
| 0.771 | V3 (Se p 93%) | C3 (Zr d 61% and Se p 22%) | 0.3104, 0.0000, 0.0000 | 0.0628 | 0.0000 | 0.0000 | allowed |
| 0.815 | V1 (Se p 93%) | C4 (Zr d 64% and Se p 16%) | 3.6108, 0.0000, 0.0000 | 0.7726 | 0.0000 | 0.0000 | allowed |
| 0.828 | V1 (Se p 93%) | C5 (Zr d 59% and Se p 22%) | 1.5411, 0.0000, 0.0000 | 0.3350 | 0.0000 | 0.0000 | allowed |
| 0.837 | V2 (Se p 92%) | C4 (Zr d 64% and Se p 16%) | 1.5458, 0.0000, 0.0000 | 0.3395 | 0.0000 | 0.0000 | allowed |

At (0, 0.5, 0):

| ΔE (eV) | From | To | r² along x, y, z (Å²) | f along x | f along y | f along z | Kind |
| --- | --- | --- | --- | --- | --- | --- | --- |
| 0.629 | V1 (Se p 92%) | C1 (Zr d 62% and Se p 22%) | 1.9244, 0.0000, 0.0000 | 0.3177 | 0.0000 | 0.0000 | allowed |
| 0.655 | V2 (Se p 93%) | C1 (Zr d 62% and Se p 22%) | 4.2489, 0.0000, 0.0000 | 0.7307 | 0.0000 | 0.0000 | allowed |
| 0.666 | V3 (Se p 92%) | C1 (Zr d 62% and Se p 22%) | 0.1504, 0.0000, 0.0000 | 0.0263 | 0.0000 | 0.0000 | weak |
| 0.678 | V1 (Se p 92%) | C2 (Zr d 60% and Se p 23%) | 0.8627, 0.0000, 0.0000 | 0.1536 | 0.0000 | 0.0000 | allowed |
| 0.704 | V2 (Se p 93%) | C2 (Zr d 60% and Se p 23%) | 0.0371, 0.0000, 0.0000 | 0.0069 | 0.0000 | 0.0000 | weak |
| 0.715 | V3 (Se p 92%) | C2 (Zr d 60% and Se p 23%) | 0.0576, 0.0000, 0.0000 | 0.0108 | 0.0000 | 0.0000 | weak |
| 0.759 | V1 (Se p 92%) | C3 (Zr d 58% and Se p 25%) | 2.9058, 0.0000, 0.0000 | 0.5789 | 0.0000 | 0.0000 | allowed |
| 0.785 | V2 (Se p 93%) | C3 (Zr d 58% and Se p 25%) | 1.5168, 0.0000, 0.0000 | 0.3125 | 0.0000 | 0.0000 | allowed |
| 0.796 | V3 (Se p 92%) | C3 (Zr d 58% and Se p 25%) | 0.1977, 0.0000, 0.0000 | 0.0413 | 0.0000 | 0.0000 | weak |
| 0.806 | V1 (Se p 92%) | C4 (Zr d 63% and Se p 17%) | 0.1895, 0.0000, 0.0001 | 0.0401 | 0.0000 | 0.0000 | weak |
| 0.817 | V1 (Se p 92%) | C5 (Zr d 63% and Se p 18%) | 9.2565, 0.0000, 0.0000 | 1.9849 | 0.0000 | 0.0000 | allowed |
| 0.832 | V2 (Se p 93%) | C4 (Zr d 63% and Se p 17%) | 2.8058, 0.0000, 0.0000 | 0.6127 | 0.0000 | 0.0000 | allowed |

The lowest transition, at (0, 0.5, 0), goes from Se p 92% to Zr d 62% and Se p 22%. It is allowed, with f = 0.318 along x.

#### The spectrum

These are rows of VASP's imaginary part, every 0.1 eV and then every 0.5, on the 9×2×2 mesh, from just under the gap, before any shift.

```
  frequency dependent IMAGINARY DIELECTRIC FUNCTION (independent particle, no local field effects) density-density
     E(ev)      X         Y         Z
    0.400000    0.000000    0.000000    0.000000
    0.500000    0.000000    0.000000    0.000000
    0.600000    0.000000    0.000000    0.000000
    0.700000    0.000055    0.000004    0.000005
    0.800000    0.009414    0.000839    0.000877
    0.900000    0.251648    0.025421    0.024814
    1.000000    1.258049    0.130924    0.129819
    1.100000    2.579149    0.135095    0.156038
    1.200000    5.409764    0.053307    0.105754
    1.300000    3.372642    0.019721    0.076088
    1.400000    0.474174    0.059778    0.336234
    1.500000    0.673827    0.189164    1.099265
    1.600000    1.649094    0.397907    1.467754
    1.700000    2.768128    0.693713    2.001134
    1.800000    2.812403    0.846675    2.038505
    1.900000    2.755336    0.593632    1.371364
    2.000000    2.579194    0.428470    1.400792
    2.100000    2.299406    0.646318    1.960578
    2.200000    2.126271    1.365114    2.565124
    2.300000    2.545668    2.169476    3.098440
    2.400000    2.767400    2.441127    3.937419
    2.500000    2.550945    2.184333    4.634938
    2.600000    2.192603    1.982492    5.705162
    2.700000    2.427807    2.164807    5.421305
    2.800000    2.701948    2.439382    4.982084
    2.900000    2.919888    2.365220    4.299956
    3.000000    3.288784    2.430039    3.836684
    3.100000    3.208924    2.762746    4.592101
    3.200000    2.728851    2.573475    4.495129
    3.300000    3.228336    2.541561    4.120202
    3.400000    3.322099    2.716381    3.735178
    3.500000    3.511790    2.829359    3.831951
    3.600000    4.672191    2.820225    4.069464
    3.700000    5.850009    2.748151    4.743478
    3.800000    6.989540    2.850543    5.486203
    3.900000    8.290609    2.958219    5.733762
    4.000000    8.399274    3.127271    6.386406
    4.100000    8.514054    3.453507    7.085239
    4.200000    8.817653    3.769872    7.798786
    4.300000    9.392026    4.508939    9.111222
    4.400000   11.255014    5.478020   10.074108
    4.500000   11.617943    5.900957    8.881934
    4.600000   11.832875    5.823640    7.805547
    4.700000   11.802556    5.932535    7.815749
    4.800000   10.312048    6.336324    8.038757
    4.900000    9.187149    5.984798    7.573415
    5.000000    9.369834    5.467772    7.148791
    5.100000   10.308757    5.557553    7.052817
    5.200000   12.811407    5.596278    7.072636
    5.300000   15.172831    5.575780    6.939841
    5.400000   12.899110    5.450318    6.821318
    5.500000    9.493133    5.400142    7.032689
    5.600000    7.652088    5.682287    7.017273
    5.700000   10.143323    5.890768    7.086371
    5.800000   13.838475    6.135989    7.234839
    5.900000   10.652275    6.451074    7.526606
    6.000000    9.212331    6.535779    7.839857
    6.100000    8.691845    6.642206    8.130309
    6.200000    6.635850    6.578274    8.148107
    6.300000    5.822647    6.614437    8.183239
    6.400000    5.266607    6.525254    8.123248
    6.500000    5.457074    6.267818    7.792817
    6.600000    5.041109    5.803439    7.632034
    6.700000    4.239302    5.587098    7.394429
    6.800000    4.228403    5.299709    7.224362
    6.900000    4.242275    5.200747    7.055931
    7.000000    4.116815    5.129737    6.639749
    7.100000    4.197318    5.371430    6.254647
    7.200000    4.358024    5.396393    5.869270
    7.300000    4.578433    5.001199    5.655450
    7.400000    4.482988    4.891914    5.709841
    7.500000    4.293216    5.043445    5.823598
    7.600000    4.020374    5.128077    5.848272
    7.700000    3.809978    4.983768    5.434327
    7.800000    3.873085    4.914459    4.906410
    7.900000    4.211132    4.886471    4.752476
    8.000000    4.554550    4.907191    4.671968
    8.100000    4.015709    4.902608    4.353175
    8.200000    3.818184    5.222410    4.361485
    8.300000    3.885653    5.466996    4.767291
    8.400000    4.023736    5.088885    5.046405
    8.500000    3.997425    4.837161    4.805225
    8.600000    4.027180    4.962479    4.410936
    8.700000    3.850529    5.218217    4.145808
    8.800000    3.376254    5.227250    4.054513
    8.900000    3.109766    5.077243    4.046106
    9.000000    3.184624    5.092901    3.788810
    9.100000    3.404615    5.026946    3.592553
    9.200000    3.404879    4.962870    3.560600
    9.300000    3.270414    4.701174    3.502298
    9.400000    3.066243    4.642301    3.466626
    9.500000    2.971453    4.825584    3.421901
    9.600000    3.103600    4.883567    3.390996
    9.700000    3.233191    4.598344    3.332909
    9.800000    3.229348    4.141459    3.035526
    9.900000    3.425489    3.987422    2.824996
   10.000000    3.298790    4.038997    2.849629
   10.100000    2.900916    4.173561    2.878744
   10.200000    2.821038    4.271745    2.806387
   10.300000    2.703628    4.052637    2.759832
   10.400000    2.538051    3.775086    2.705036
   10.500000    2.362444    3.561446    2.681654
   10.600000    2.282428    3.540758    2.620383
   11.000000    2.369647    3.153527    2.508535
   11.500000    1.977884    2.783951    2.080464
   12.000000    1.662730    2.395958    1.665614
   12.500000    1.485989    2.212735    1.505895
   13.000000    1.212068    1.849801    1.366661
   13.500000    1.131637    1.467096    1.174455
   14.000000    0.959727    1.156602    1.021113
   14.500000    0.911167    0.958821    0.866626
   15.000000    0.866217    0.810914    0.823513
   15.500000    0.812206    0.632144    0.695821
   16.000000    0.653990    0.574668    0.628353
   16.500000    0.548982    0.520206    0.523222
   17.000000    0.465615    0.462189    0.461583
   17.500000    0.416705    0.410283    0.415278
   18.000000    0.372245    0.368777    0.369014
   18.500000    0.341335    0.327531    0.324991
   19.000000    0.312143    0.294573    0.299403
   19.500000    0.274876    0.268367    0.277858
   20.000000    0.239626    0.247893    0.261636
   20.500000    0.221456    0.233854    0.243897
   21.000000    0.196339    0.209740    0.217987
   21.500000    0.176345    0.194672    0.198989
```

Every transition under 30 eV was moved up by the 0.410 eV that brings the gap to HSE06's, with its dipole kept, and ε₁ was found again. That takes the mean static permittivity from 7.30 to 6.74, with principal values from 5.45 to 7.65.

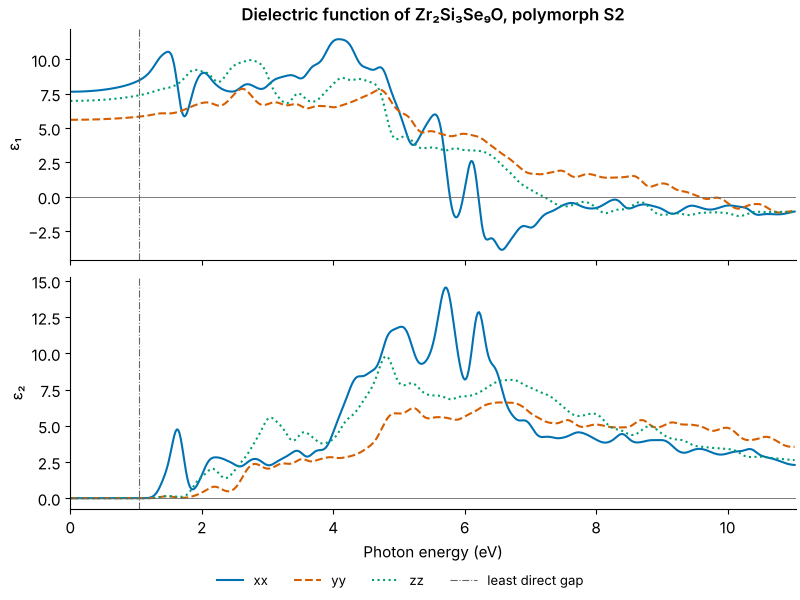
The real (top) and imaginary (bottom) diagonal parts of the dielectric tensor from independent transitions in r²SCAN+rVV10, moved up by 0.41 eV to HSE06's gap, smoothed by 0.05 eV.

The table gives the tensor that results, in the axes above, each value as a mean over 0.02 eV. The complex index is n + ik = √ε, the absorption coefficient is α = 4πk/λ, and the reflectance face on is |(√ε − 1)/(√ε + 1)|². In the table n, k and α are those of the mean of the tensor's diagonal, and R is the mean over its three principal polarisations.

| Energy (eV) | ε₁ xx | ε₁ yy | ε₁ zz | ε₁ xy | ε₁ xz | ε₁ yz | ε₂ xx | ε₂ yy | ε₂ zz | ε₂ xy | ε₂ xz | ε₂ yz | n | k | α (1/µm) | R (%) |
| --- | --- | --- | --- | --- | --- | --- | --- | --- | --- | --- | --- | --- | --- | --- | --- | --- |
| 0.0 | 7.65 | 5.60 | 6.98 | 0.00 | 0.00 | 0.48 | 0.00 | 0.00 | 0.00 | 0.00 | 0.00 | 0.00 | 2.597 | 0.000 | 0.00 | 19.6 |
| 0.1 | 7.65 | 5.61 | 6.98 | 0.00 | 0.00 | 0.48 | 0.00 | 0.00 | 0.00 | 0.00 | 0.00 | 0.00 | 2.597 | 0.000 | 0.00 | 19.6 |
| 0.2 | 7.67 | 5.61 | 6.99 | 0.00 | 0.00 | 0.48 | 0.00 | 0.00 | 0.00 | 0.00 | 0.00 | 0.00 | 2.599 | 0.000 | 0.00 | 19.6 |
| 0.3 | 7.69 | 5.62 | 7.01 | 0.00 | 0.00 | 0.49 | 0.00 | 0.00 | 0.00 | 0.00 | 0.00 | 0.00 | 2.603 | 0.000 | 0.00 | 19.6 |
| 0.4 | 7.73 | 5.63 | 7.03 | 0.00 | 0.00 | 0.49 | 0.00 | 0.00 | 0.00 | 0.00 | 0.00 | 0.00 | 2.607 | 0.000 | 0.00 | 19.7 |
| 0.5 | 7.78 | 5.65 | 7.06 | 0.00 | 0.00 | 0.49 | 0.00 | 0.00 | 0.00 | 0.00 | 0.00 | 0.00 | 2.614 | 0.000 | 0.00 | 19.8 |
| 0.6 | 7.85 | 5.67 | 7.10 | 0.00 | 0.00 | 0.50 | 0.00 | 0.00 | 0.00 | 0.00 | 0.00 | 0.00 | 2.622 | 0.000 | 0.00 | 19.9 |
| 0.7 | 7.94 | 5.70 | 7.14 | 0.00 | 0.00 | 0.50 | 0.00 | 0.00 | 0.00 | 0.00 | 0.00 | 0.00 | 2.632 | 0.000 | 0.00 | 20.0 |
| 0.8 | 8.04 | 5.73 | 7.20 | 0.00 | 0.00 | 0.51 | 0.00 | 0.00 | 0.00 | 0.00 | 0.00 | 0.00 | 2.644 | 0.000 | 0.00 | 20.2 |
| 0.9 | 8.18 | 5.76 | 7.26 | 0.00 | 0.00 | 0.52 | 0.00 | 0.00 | 0.00 | 0.00 | 0.00 | 0.00 | 2.659 | 0.000 | 0.00 | 20.4 |
| 1.0 | 8.36 | 5.81 | 7.34 | 0.00 | 0.00 | 0.53 | 0.00 | 0.00 | 0.00 | 0.00 | 0.00 | 0.00 | 2.678 | 0.000 | 0.00 | 20.6 |
| 1.1 | 8.61 | 5.86 | 7.44 | 0.00 | 0.00 | 0.54 | 0.00 | 0.00 | 0.00 | 0.00 | 0.00 | 0.00 | 2.702 | 0.000 | 0.00 | 20.9 |
| 1.2 | 8.99 | 5.93 | 7.55 | 0.00 | 0.00 | 0.55 | 0.01 | 0.00 | 0.00 | 0.00 | 0.00 | 0.00 | 2.737 | 0.001 | 0.01 | 21.4 |
| 1.3 | 9.71 | 6.03 | 7.71 | 0.00 | 0.00 | 0.56 | 0.21 | 0.02 | 0.02 | 0.00 | 0.00 | -0.01 | 2.796 | 0.015 | 0.20 | 22.1 |
| 1.4 | 10.37 | 6.09 | 7.86 | 0.00 | 0.01 | 0.60 | 1.15 | 0.12 | 0.12 | 0.00 | 0.01 | -0.03 | 2.849 | 0.082 | 1.16 | 22.7 |
| 1.5 | 10.70 | 6.05 | 7.93 | 0.00 | 0.00 | 0.66 | 2.37 | 0.14 | 0.16 | 0.00 | 0.01 | -0.02 | 2.872 | 0.155 | 2.36 | 23.1 |
| 1.6 | 9.49 | 6.12 | 8.11 | 0.00 | -0.01 | 0.69 | 5.16 | 0.06 | 0.11 | 0.00 | 0.00 | -0.01 | 2.829 | 0.314 | 5.09 | 23.6 |
| 1.7 | 5.43 | 6.27 | 8.43 | 0.00 | 0.00 | 0.75 | 3.82 | 0.02 | 0.07 | 0.00 | 0.00 | 0.00 | 2.603 | 0.251 | 4.32 | 21.3 |
| 1.8 | 6.40 | 6.48 | 9.02 | 0.00 | 0.00 | 0.85 | 0.61 | 0.05 | 0.28 | 0.00 | 0.00 | 0.03 | 2.702 | 0.058 | 1.06 | 20.9 |
| 1.9 | 8.31 | 6.67 | 9.32 | -0.01 | 0.00 | 0.94 | 0.61 | 0.18 | 1.04 | 0.00 | 0.00 | 0.18 | 2.848 | 0.107 | 2.06 | 22.9 |
| 2.0 | 9.11 | 6.83 | 9.10 | 0.00 | 0.00 | 0.88 | 1.55 | 0.38 | 1.46 | -0.01 | -0.01 | 0.32 | 2.896 | 0.195 | 3.96 | 23.7 |
| 2.1 | 8.87 | 6.89 | 9.04 | 0.02 | 0.02 | 0.88 | 2.68 | 0.66 | 1.93 | 0.00 | 0.00 | 0.41 | 2.891 | 0.303 | 6.46 | 24.0 |
| 2.2 | 8.20 | 6.70 | 8.40 | -0.01 | 0.00 | 0.71 | 2.83 | 0.85 | 2.08 | 0.01 | 0.01 | 0.58 | 2.807 | 0.342 | 7.63 | 23.1 |
| 2.3 | 7.84 | 6.59 | 8.36 | 0.01 | 0.01 | 0.51 | 2.78 | 0.62 | 1.44 | 0.00 | 0.00 | 0.43 | 2.771 | 0.291 | 6.78 | 22.6 |
| 2.4 | 7.68 | 6.96 | 9.12 | 0.00 | -0.01 | 0.59 | 2.57 | 0.43 | 1.36 | 0.01 | 0.01 | 0.26 | 2.826 | 0.257 | 6.25 | 23.2 |
| 2.5 | 7.63 | 7.51 | 9.62 | -0.01 | 0.00 | 0.80 | 2.32 | 0.61 | 1.91 | 0.00 | 0.00 | 0.27 | 2.886 | 0.280 | 7.08 | 23.9 |
| 2.6 | 8.00 | 7.93 | 9.78 | 0.00 | 0.00 | 0.81 | 2.12 | 1.27 | 2.50 | 0.00 | 0.00 | 0.52 | 2.947 | 0.333 | 8.78 | 24.8 |
| 2.7 | 8.26 | 7.69 | 9.95 | 0.00 | -0.01 | 0.66 | 2.52 | 2.11 | 3.03 | 0.00 | 0.00 | 0.49 | 2.970 | 0.430 | 11.77 | 25.4 |
| 2.8 | 8.02 | 7.08 | 9.91 | 0.02 | 0.00 | 0.77 | 2.76 | 2.43 | 3.85 | 0.00 | -0.01 | 0.41 | 2.933 | 0.513 | 14.57 | 25.2 |
| 2.9 | 7.78 | 6.64 | 9.71 | 0.00 | 0.01 | 1.01 | 2.59 | 2.22 | 4.59 | 0.02 | 0.00 | 0.62 | 2.888 | 0.543 | 15.95 | 24.7 |
| 3.0 | 8.05 | 6.73 | 8.89 | -0.02 | -0.01 | 0.81 | 2.21 | 1.99 | 5.62 | 0.01 | 0.01 | 1.10 | 2.867 | 0.571 | 17.36 | 24.8 |
| 3.1 | 8.55 | 6.91 | 7.60 | -0.01 | 0.00 | 0.25 | 2.39 | 2.14 | 5.47 | -0.01 | 0.00 | 1.12 | 2.834 | 0.589 | 18.49 | 25.0 |
| 3.2 | 8.69 | 6.79 | 7.08 | -0.01 | 0.00 | 0.00 | 2.68 | 2.42 | 5.05 | -0.02 | 0.00 | 0.61 | 2.808 | 0.602 | 19.54 | 24.7 |
| 3.3 | 8.83 | 6.62 | 6.67 | 0.01 | 0.00 | 0.42 | 2.90 | 2.37 | 4.36 | -0.02 | -0.01 | 0.34 | 2.776 | 0.578 | 19.34 | 24.0 |
| 3.4 | 8.88 | 6.77 | 7.33 | 0.02 | 0.02 | 0.62 | 3.25 | 2.40 | 3.80 | 0.00 | 0.01 | 0.63 | 2.823 | 0.558 | 19.22 | 24.3 |
| 3.5 | 8.50 | 6.67 | 7.59 | 0.00 | -0.02 | 0.45 | 3.26 | 2.75 | 4.54 | 0.02 | 0.02 | 0.87 | 2.824 | 0.623 | 22.09 | 24.7 |
| 3.6 | 8.95 | 6.36 | 6.98 | -0.01 | -0.02 | 0.20 | 2.73 | 2.60 | 4.54 | 0.00 | -0.01 | 0.73 | 2.789 | 0.590 | 21.52 | 24.3 |
| 3.7 | 9.61 | 6.59 | 6.89 | 0.00 | 0.00 | 0.28 | 3.19 | 2.52 | 4.16 | 0.00 | -0.01 | 0.61 | 2.834 | 0.581 | 21.77 | 24.6 |
| 3.8 | 9.72 | 6.61 | 7.17 | 0.00 | 0.02 | 0.27 | 3.33 | 2.70 | 3.75 | 0.01 | -0.01 | 0.58 | 2.856 | 0.571 | 21.98 | 24.7 |
| 3.9 | 10.62 | 6.60 | 7.75 | -0.01 | 0.01 | 0.38 | 3.43 | 2.82 | 3.81 | 0.01 | 0.01 | 0.50 | 2.940 | 0.570 | 22.53 | 25.6 |
| 4.0 | 11.42 | 6.48 | 8.18 | -0.01 | -0.01 | 0.49 | 4.55 | 2.84 | 4.05 | -0.01 | 0.02 | 0.60 | 3.016 | 0.632 | 25.60 | 26.6 |
| 4.1 | 11.48 | 6.61 | 8.70 | 0.00 | -0.01 | 0.49 | 5.76 | 2.75 | 4.65 | 0.00 | 0.00 | 0.68 | 3.072 | 0.714 | 29.65 | 27.6 |
| 4.2 | 11.39 | 6.76 | 8.57 | 0.00 | -0.01 | 0.53 | 6.86 | 2.84 | 5.45 | 0.00 | 0.00 | 0.77 | 3.094 | 0.816 | 34.75 | 28.4 |
| 4.3 | 10.75 | 6.93 | 8.48 | 0.01 | -0.02 | 0.51 | 8.15 | 2.94 | 5.71 | -0.01 | -0.02 | 0.94 | 3.089 | 0.907 | 39.52 | 29.0 |
| 4.4 | 9.59 | 7.15 | 8.62 | 0.01 | 0.03 | 0.36 | 8.46 | 3.12 | 6.32 | 0.02 | -0.02 | 1.03 | 3.066 | 0.973 | 43.39 | 29.5 |
| 4.5 | 9.44 | 7.36 | 8.46 | -0.02 | 0.03 | 0.29 | 8.46 | 3.42 | 7.01 | 0.01 | 0.04 | 1.00 | 3.076 | 1.024 | 46.68 | 30.1 |
| 4.6 | 9.13 | 7.57 | 8.30 | -0.01 | -0.03 | 0.30 | 8.83 | 3.73 | 7.70 | -0.02 | 0.03 | 1.11 | 3.087 | 1.094 | 50.99 | 30.8 |
| 4.7 | 9.56 | 7.87 | 7.98 | 0.00 | -0.04 | 0.11 | 9.27 | 4.42 | 8.94 | -0.01 | -0.02 | 1.30 | 3.147 | 1.199 | 57.10 | 32.3 |
| 4.8 | 8.99 | 7.58 | 6.13 | 0.00 | 0.02 | -0.22 | 11.13 | 5.40 | 10.09 | -0.01 | -0.04 | 1.25 | 3.101 | 1.431 | 69.60 | 34.2 |
| 4.9 | 7.37 | 6.75 | 4.20 | 0.01 | 0.03 | -0.37 | 11.62 | 5.90 | 9.07 | -0.02 | 0.03 | 0.96 | 2.904 | 1.526 | 75.77 | 33.9 |
| 5.0 | 6.30 | 6.19 | 4.21 | 0.02 | -0.03 | -0.27 | 11.82 | 5.84 | 7.84 | 0.03 | 0.02 | 0.82 | 2.804 | 1.516 | 76.80 | 32.8 |
| 5.1 | 4.76 | 6.01 | 4.49 | -0.03 | -0.01 | -0.23 | 11.85 | 5.89 | 7.77 | 0.01 | -0.01 | 0.80 | 2.738 | 1.553 | 80.26 | 32.9 |
| 5.2 | 3.54 | 5.54 | 4.09 | -0.01 | -0.01 | -0.29 | 10.45 | 6.31 | 8.03 | -0.03 | 0.00 | 0.78 | 2.622 | 1.575 | 83.03 | 32.8 |
| 5.3 | 4.20 | 4.72 | 3.53 | 0.03 | 0.00 | -0.20 | 9.20 | 6.05 | 7.62 | -0.02 | -0.02 | 0.65 | 2.533 | 1.504 | 80.82 | 31.2 |
| 5.4 | 5.13 | 4.68 | 3.54 | 0.03 | 0.03 | -0.12 | 9.34 | 5.50 | 7.18 | 0.03 | 0.01 | 0.82 | 2.553 | 1.437 | 78.68 | 30.3 |
| 5.5 | 5.91 | 4.82 | 3.61 | -0.03 | -0.02 | -0.28 | 10.18 | 5.54 | 7.09 | 0.01 | 0.02 | 0.87 | 2.623 | 1.450 | 80.82 | 30.8 |
| 5.6 | 6.10 | 4.63 | 3.53 | 0.00 | -0.01 | -0.42 | 12.52 | 5.61 | 7.10 | -0.01 | -0.03 | 0.77 | 2.684 | 1.566 | 88.90 | 32.2 |
| 5.7 | 3.03 | 4.51 | 3.34 | -0.01 | 0.02 | -0.40 | 15.12 | 5.57 | 6.97 | 0.01 | -0.01 | 0.61 | 2.601 | 1.772 | 102.40 | 33.9 |
| 5.8 | -1.18 | 4.37 | 3.49 | 0.00 | 0.02 | -0.32 | 13.30 | 5.46 | 6.77 | -0.01 | 0.00 | 0.58 | 2.348 | 1.812 | 106.54 | 34.5 |
| 5.9 | -1.70 | 4.53 | 3.53 | -0.02 | 0.00 | -0.29 | 9.74 | 5.39 | 7.01 | 0.01 | 0.02 | 0.57 | 2.214 | 1.667 | 99.69 | 33.6 |
| 6.0 | 0.44 | 4.61 | 3.37 | -0.02 | -0.02 | -0.23 | 7.69 | 5.65 | 7.02 | -0.04 | 0.01 | 0.56 | 2.253 | 1.506 | 91.59 | 30.9 |
| 6.1 | 3.37 | 4.49 | 3.39 | 0.04 | -0.01 | -0.23 | 9.66 | 5.88 | 7.08 | -0.02 | -0.01 | 0.63 | 2.467 | 1.528 | 94.50 | 31.1 |
| 6.2 | 0.51 | 4.40 | 3.35 | 0.01 | 0.02 | -0.21 | 13.76 | 6.10 | 7.24 | 0.03 | -0.01 | 0.54 | 2.470 | 1.829 | 114.93 | 34.9 |
| 6.3 | -3.55 | 4.11 | 3.28 | -0.03 | 0.00 | -0.03 | 11.06 | 6.44 | 7.52 | -0.01 | 0.01 | 0.69 | 2.205 | 1.891 | 120.77 | 37.1 |
| 6.4 | -2.74 | 3.73 | 3.02 | 0.02 | -0.02 | -0.14 | 9.18 | 6.54 | 7.81 | -0.02 | 0.00 | 0.96 | 2.155 | 1.819 | 118.00 | 36.3 |
| 6.5 | -3.67 | 3.38 | 2.64 | 0.02 | 0.01 | -0.42 | 8.83 | 6.63 | 8.09 | 0.01 | -0.03 | 1.05 | 2.083 | 1.885 | 124.18 | 37.8 |
| 6.6 | -3.92 | 3.02 | 2.14 | 0.00 | 0.03 | -0.66 | 6.83 | 6.59 | 8.15 | 0.00 | 0.01 | 0.91 | 1.951 | 1.842 | 123.23 | 38.5 |
| 6.7 | -3.11 | 2.72 | 1.74 | 0.01 | -0.01 | -0.72 | 5.87 | 6.61 | 8.17 | 0.01 | 0.03 | 0.72 | 1.917 | 1.796 | 121.97 | 37.7 |
| 6.8 | -2.46 | 2.28 | 1.19 | -0.01 | -0.01 | -0.70 | 5.31 | 6.53 | 8.14 | 0.00 | 0.00 | 0.57 | 1.872 | 1.779 | 122.63 | 36.9 |
| 6.9 | -2.01 | 1.87 | 0.78 | 0.02 | 0.00 | -0.58 | 5.44 | 6.29 | 7.82 | 0.00 | 0.01 | 0.48 | 1.835 | 1.776 | 124.19 | 36.1 |
| 7.0 | -2.34 | 1.67 | 0.53 | -0.01 | -0.01 | -0.49 | 5.10 | 5.85 | 7.65 | 0.03 | 0.00 | 0.57 | 1.754 | 1.767 | 125.40 | 36.3 |
| 7.1 | -1.95 | 1.66 | 0.24 | -0.02 | -0.01 | -0.55 | 4.30 | 5.62 | 7.43 | -0.01 | 0.00 | 0.65 | 1.697 | 1.703 | 122.54 | 35.3 |
| 7.2 | -1.29 | 1.64 | 0.03 | 0.01 | -0.01 | -0.61 | 4.21 | 5.32 | 7.22 | -0.02 | 0.00 | 0.69 | 1.690 | 1.653 | 120.60 | 33.4 |
| 7.3 | -1.12 | 1.76 | -0.28 | 0.02 | -0.01 | -0.78 | 4.26 | 5.21 | 7.07 | 0.01 | -0.02 | 0.72 | 1.678 | 1.642 | 121.49 | 33.0 |
| 7.4 | -0.87 | 1.86 | -0.58 | -0.02 | 0.02 | -0.89 | 4.12 | 5.13 | 6.69 | 0.02 | -0.01 | 0.55 | 1.651 | 1.609 | 120.66 | 32.4 |
| 7.5 | -0.59 | 1.94 | -0.70 | -0.01 | 0.00 | -0.91 | 4.18 | 5.34 | 6.30 | -0.01 | 0.02 | 0.48 | 1.657 | 1.591 | 120.92 | 31.9 |
| 7.6 | -0.42 | 1.55 | -0.69 | 0.01 | -0.01 | -0.95 | 4.33 | 5.42 | 5.90 | 0.00 | -0.02 | 0.32 | 1.637 | 1.593 | 122.69 | 31.8 |
| 7.7 | -0.51 | 1.39 | -0.48 | 0.00 | 0.01 | -0.80 | 4.58 | 5.04 | 5.66 | 0.00 | 0.00 | 0.22 | 1.617 | 1.575 | 122.90 | 31.4 |
| 7.8 | -0.76 | 1.61 | -0.35 | 0.00 | 0.01 | -0.78 | 4.51 | 4.88 | 5.70 | 0.01 | 0.01 | 0.36 | 1.613 | 1.559 | 123.28 | 31.2 |
| 7.9 | -0.86 | 1.68 | -0.45 | -0.01 | -0.01 | -0.95 | 4.31 | 5.03 | 5.83 | 0.00 | 0.02 | 0.31 | 1.609 | 1.570 | 125.75 | 31.8 |
| 8.0 | -0.84 | 1.54 | -0.79 | 0.00 | -0.01 | -0.98 | 4.04 | 5.11 | 5.86 | 0.00 | 0.00 | 0.15 | 1.577 | 1.586 | 128.57 | 32.3 |
| 8.1 | -0.62 | 1.39 | -1.20 | -0.01 | 0.00 | -0.91 | 3.82 | 5.01 | 5.48 | -0.01 | -0.01 | 0.01 | 1.521 | 1.569 | 128.77 | 32.1 |
| 8.2 | -0.31 | 1.39 | -1.16 | 0.02 | 0.01 | -0.77 | 3.86 | 4.92 | 4.94 | -0.02 | 0.00 | -0.03 | 1.508 | 1.517 | 126.10 | 30.9 |
| 8.3 | -0.13 | 1.40 | -0.93 | 0.02 | 0.01 | -0.73 | 4.16 | 4.88 | 4.75 | 0.02 | 0.01 | 0.06 | 1.535 | 1.497 | 125.97 | 30.2 |
| 8.4 | -0.56 | 1.42 | -0.93 | -0.02 | -0.01 | -0.79 | 4.56 | 4.90 | 4.68 | 0.02 | 0.01 | 0.06 | 1.531 | 1.539 | 131.00 | 31.4 |
| 8.5 | -0.94 | 1.49 | -0.83 | -0.02 | -0.01 | -0.82 | 4.06 | 4.89 | 4.38 | -0.01 | -0.01 | 0.02 | 1.475 | 1.506 | 129.79 | 31.5 |
| 8.6 | -0.68 | 1.54 | -0.46 | 0.00 | 0.00 | -0.83 | 3.83 | 5.20 | 4.36 | -0.02 | -0.01 | -0.07 | 1.517 | 1.471 | 128.24 | 30.3 |
| 8.7 | -0.55 | 1.10 | -0.34 | 0.02 | 0.00 | -0.76 | 3.87 | 5.47 | 4.73 | -0.01 | 0.00 | -0.11 | 1.544 | 1.520 | 134.03 | 30.7 |
| 8.8 | -0.58 | 0.68 | -0.70 | 0.01 | 0.00 | -0.75 | 4.01 | 5.14 | 5.03 | 0.01 | -0.01 | -0.07 | 1.505 | 1.570 | 140.08 | 31.8 |
| 8.9 | -0.72 | 0.84 | -1.20 | 0.00 | 0.03 | -0.84 | 4.00 | 4.83 | 4.84 | 0.01 | 0.00 | -0.07 | 1.451 | 1.570 | 141.63 | 32.5 |
| 9.0 | -0.86 | 0.99 | -1.33 | -0.01 | 0.01 | -0.89 | 4.04 | 4.94 | 4.44 | 0.00 | 0.03 | -0.23 | 1.430 | 1.563 | 142.62 | 33.1 |
| 9.1 | -1.19 | 0.91 | -1.28 | 0.01 | -0.03 | -0.81 | 3.88 | 5.20 | 4.17 | 0.00 | 0.00 | -0.36 | 1.402 | 1.576 | 145.40 | 34.1 |
| 9.2 | -1.26 | 0.54 | -1.19 | 0.00 | 0.00 | -0.66 | 3.41 | 5.24 | 4.05 | 0.02 | -0.01 | -0.42 | 1.350 | 1.568 | 146.19 | 34.3 |
| 9.3 | -0.97 | 0.42 | -1.23 | -0.02 | 0.01 | -0.54 | 3.12 | 5.07 | 4.05 | 0.02 | 0.00 | -0.31 | 1.329 | 1.536 | 144.75 | 33.2 |
| 9.4 | -0.66 | 0.33 | -1.36 | -0.03 | 0.00 | -0.64 | 3.17 | 5.10 | 3.83 | -0.01 | 0.00 | -0.20 | 1.324 | 1.523 | 145.06 | 32.7 |
| 9.5 | -0.65 | 0.13 | -1.27 | 0.01 | 0.00 | -0.76 | 3.39 | 5.04 | 3.60 | -0.03 | 0.00 | -0.32 | 1.316 | 1.525 | 146.83 | 32.9 |
| 9.6 | -0.81 | -0.05 | -1.15 | 0.01 | 0.00 | -0.70 | 3.42 | 4.98 | 3.56 | 0.00 | 0.01 | -0.46 | 1.298 | 1.535 | 149.31 | 33.3 |
| 9.7 | -0.95 | -0.20 | -1.16 | 0.00 | -0.01 | -0.63 | 3.28 | 4.72 | 3.51 | -0.01 | 0.00 | -0.46 | 1.254 | 1.530 | 150.40 | 33.7 |
| 9.8 | -0.91 | -0.05 | -1.12 | 0.02 | -0.01 | -0.66 | 3.08 | 4.62 | 3.46 | 0.01 | -0.02 | -0.51 | 1.244 | 1.495 | 148.53 | 33.1 |
| 9.9 | -0.74 | -0.10 | -1.16 | -0.02 | 0.02 | -0.61 | 2.98 | 4.81 | 3.44 | 0.02 | -0.01 | -0.65 | 1.253 | 1.495 | 149.97 | 33.0 |
| 10.0 | -0.61 | -0.43 | -1.18 | -0.02 | 0.01 | -0.46 | 3.08 | 4.90 | 3.40 | -0.03 | 0.02 | -0.76 | 1.250 | 1.518 | 153.87 | 33.2 |
| 10.1 | -0.66 | -0.83 | -1.33 | 0.03 | -0.01 | -0.28 | 3.23 | 4.64 | 3.35 | -0.02 | 0.00 | -0.72 | 1.207 | 1.548 | 158.50 | 34.3 |
| 10.2 | -0.75 | -0.88 | -1.44 | 0.01 | 0.01 | -0.17 | 3.23 | 4.17 | 3.06 | 0.01 | 0.01 | -0.66 | 1.143 | 1.526 | 157.73 | 34.7 |
| 10.3 | -0.80 | -0.63 | -1.24 | 0.01 | -0.02 | -0.11 | 3.40 | 3.99 | 2.83 | 0.00 | 0.02 | -0.54 | 1.147 | 1.485 | 155.04 | 33.5 |
| 10.4 | -1.28 | -0.53 | -1.09 | 0.01 | -0.02 | -0.16 | 3.34 | 4.03 | 2.85 | 0.03 | -0.01 | -0.45 | 1.135 | 1.502 | 158.28 | 34.1 |
| 10.5 | -1.31 | -0.51 | -1.09 | -0.01 | -0.01 | -0.22 | 2.92 | 4.16 | 2.88 | 0.03 | -0.01 | -0.49 | 1.115 | 1.489 | 158.47 | 34.4 |
| 10.6 | -1.24 | -0.78 | -1.12 | -0.03 | 0.00 | -0.14 | 2.83 | 4.28 | 2.82 | 0.02 | -0.02 | -0.56 | 1.100 | 1.503 | 161.52 | 35.0 |
| 10.7 | -1.27 | -1.07 | -1.10 | -0.03 | 0.02 | -0.03 | 2.71 | 4.08 | 2.77 | -0.02 | -0.01 | -0.50 | 1.058 | 1.506 | 163.33 | 35.5 |
| 10.8 | -1.28 | -1.18 | -1.10 | 0.01 | 0.01 | -0.03 | 2.55 | 3.80 | 2.71 | -0.02 | 0.00 | -0.40 | 1.014 | 1.489 | 162.98 | 35.8 |
| 10.9 | -1.20 | -1.09 | -1.08 | 0.01 | 0.00 | -0.07 | 2.38 | 3.57 | 2.68 | 0.00 | 0.01 | -0.38 | 0.990 | 1.452 | 160.39 | 35.3 |
| 11.0 | -1.07 | -1.03 | -1.11 | 0.00 | -0.01 | -0.09 | 2.29 | 3.54 | 2.63 | 0.00 | 0.00 | -0.40 | 0.987 | 1.430 | 159.39 | 34.7 |
| 11.5 | -0.99 | -1.31 | -1.19 | 0.00 | 0.00 | 0.00 | 2.28 | 2.97 | 2.44 | 0.00 | 0.00 | -0.30 | 0.910 | 1.411 | 164.48 | 35.6 |
| 12.0 | -1.26 | -1.12 | -1.25 | 0.01 | 0.00 | -0.06 | 1.80 | 2.69 | 1.94 | -0.01 | 0.00 | -0.36 | 0.791 | 1.354 | 164.71 | 38.2 |
| 12.5 | -1.02 | -1.10 | -1.02 | 0.00 | 0.01 | 0.04 | 1.62 | 2.39 | 1.67 | 0.01 | 0.00 | -0.32 | 0.747 | 1.267 | 160.51 | 36.5 |
| 13.0 | -0.86 | -1.25 | -0.95 | 0.01 | -0.01 | 0.15 | 1.41 | 2.15 | 1.48 | -0.01 | 0.00 | -0.32 | 0.689 | 1.221 | 160.86 | 36.8 |
| 13.5 | -0.74 | -1.18 | -0.86 | -0.01 | 0.01 | 0.22 | 1.22 | 1.81 | 1.33 | 0.00 | 0.01 | -0.17 | 0.630 | 1.152 | 157.59 | 36.6 |
| 14.0 | -0.69 | -1.14 | -0.80 | 0.00 | 0.00 | 0.18 | 1.10 | 1.43 | 1.13 | 0.00 | -0.01 | -0.09 | 0.560 | 1.092 | 154.88 | 37.9 |
| 14.5 | -0.56 | -1.03 | -0.75 | 0.01 | 0.00 | 0.15 | 0.96 | 1.11 | 0.95 | 0.00 | 0.00 | -0.04 | 0.496 | 1.014 | 149.05 | 38.9 |
| 15.0 | -0.47 | -0.90 | -0.55 | 0.00 | 0.00 | 0.13 | 0.90 | 0.90 | 0.85 | 0.00 | -0.01 | -0.01 | 0.475 | 0.930 | 141.45 | 37.3 |
| 15.5 | -0.38 | -0.73 | -0.54 | 0.00 | 0.00 | 0.07 | 0.90 | 0.79 | 0.79 | 0.00 | 0.00 | 0.01 | 0.470 | 0.878 | 137.97 | 36.0 |
| 16.0 | -0.44 | -0.60 | -0.44 | 0.00 | 0.00 | 0.07 | 0.77 | 0.62 | 0.67 | 0.00 | 0.00 | 0.00 | 0.421 | 0.818 | 132.61 | 37.6 |
| 16.5 | -0.39 | -0.45 | -0.37 | 0.00 | 0.00 | 0.04 | 0.62 | 0.56 | 0.59 | 0.00 | 0.00 | 0.00 | 0.395 | 0.748 | 125.08 | 36.9 |
| 17.0 | -0.28 | -0.35 | -0.26 | 0.00 | 0.00 | 0.04 | 0.55 | 0.52 | 0.52 | 0.00 | 0.00 | 0.01 | 0.395 | 0.672 | 115.72 | 34.1 |
| 17.5 | -0.22 | -0.26 | -0.18 | 0.00 | 0.00 | 0.03 | 0.45 | 0.45 | 0.46 | 0.00 | 0.00 | 0.01 | 0.377 | 0.601 | 106.58 | 33.2 |
| 18.0 | -0.13 | -0.18 | -0.12 | 0.00 | 0.00 | 0.03 | 0.41 | 0.40 | 0.41 | 0.00 | 0.00 | 0.01 | 0.379 | 0.536 | 97.80 | 30.8 |
| 18.5 | -0.07 | -0.10 | -0.05 | 0.00 | 0.00 | 0.02 | 0.36 | 0.36 | 0.37 | 0.00 | 0.00 | 0.00 | 0.385 | 0.473 | 88.62 | 28.1 |
| 19.0 | 0.01 | -0.03 | 0.01 | 0.00 | 0.00 | 0.03 | 0.34 | 0.33 | 0.32 | 0.00 | 0.00 | 0.00 | 0.403 | 0.410 | 78.89 | 24.6 |
| 19.5 | 0.03 | 0.03 | 0.06 | 0.00 | 0.00 | 0.02 | 0.30 | 0.29 | 0.29 | 0.00 | 0.00 | 0.01 | 0.410 | 0.361 | 71.35 | 22.6 |
| 20.0 | 0.09 | 0.09 | 0.12 | 0.00 | 0.00 | 0.02 | 0.27 | 0.27 | 0.28 | 0.00 | 0.00 | 0.01 | 0.439 | 0.308 | 62.36 | 19.0 |
| 20.5 | 0.13 | 0.13 | 0.15 | 0.00 | 0.00 | 0.01 | 0.23 | 0.25 | 0.25 | 0.00 | 0.00 | 0.01 | 0.457 | 0.267 | 55.52 | 16.8 |
| 21.0 | 0.17 | 0.18 | 0.19 | 0.00 | 0.00 | 0.01 | 0.21 | 0.24 | 0.24 | 0.00 | 0.00 | 0.00 | 0.485 | 0.236 | 50.29 | 14.2 |
| 21.5 | 0.22 | 0.22 | 0.23 | 0.00 | 0.00 | 0.00 | 0.19 | 0.21 | 0.22 | 0.00 | 0.00 | 0.01 | 0.511 | 0.202 | 43.97 | 12.0 |
| 22.0 | 0.26 | 0.25 | 0.26 | 0.00 | 0.00 | 0.00 | 0.17 | 0.19 | 0.19 | 0.00 | 0.00 | 0.00 | 0.532 | 0.174 | 38.80 | 10.5 |

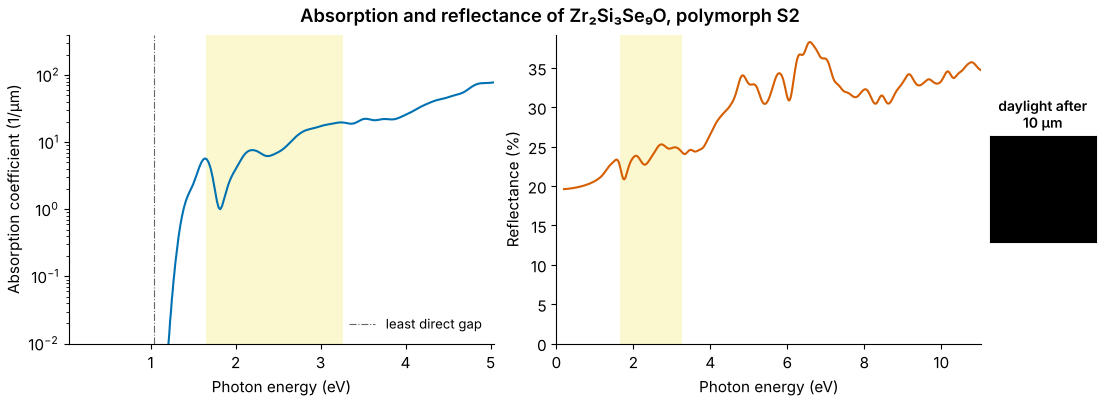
The absorption coefficient of the mean permittivity (left), and the reflectance face on as a mean over polarisations, smoothed by 0.05 eV (middle), moved up by 0.41 eV to HSE06's gap. Yellow marks the visible range. The square is the colour of daylight after 10 µm of the crystal, with no loss to reflection.

Daylight that has passed 10 µm of the crystal has the CIELAB coordinates L* 0, a* 0, b* 0, which is black. With no shift it has L* 0, a* 0, b* 0, which is black. Daylight and the eye are the CIE's standards, D65 and the observer of 1931.

These are the most prominent peaks of the mean ε₂ between bands below 11 eV, after smoothing by 0.1 eV. The shares are those of the transitions within 0.25 eV of each, by the shells on which they start and end.

| Energy (eV) | ε₂ | Largest shares |
| --- | --- | --- |
| 1.62 | 1.29 | Se p → Zr d 51% and Se p → Se p 22% |
| 4.90 | 8.67 | Se p → Zr d 45% and Se p → Se p 19% |
| 5.70 | 8.65 | Se p → Zr d 37% and Se p → Se p 20% |
| 6.24 | 8.38 | Se p → Zr d 32% and Se p → Se p 20% |

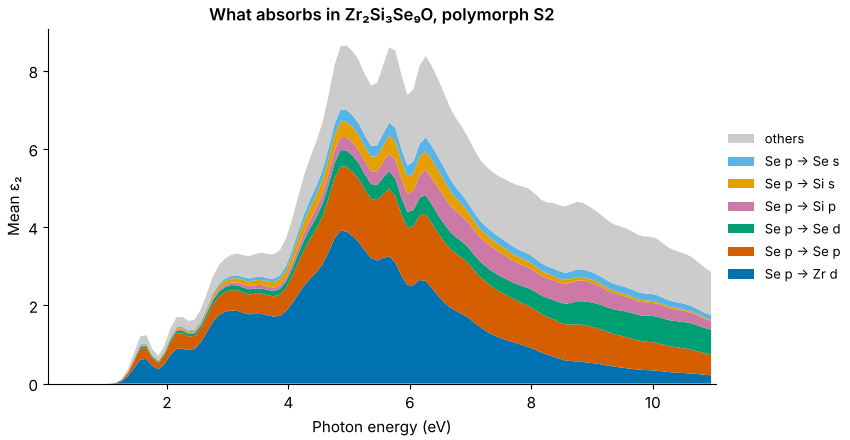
The mean ε₂, moved up by 0.41 eV to HSE06's gap, smoothed by 0.1 eV and split by the shells on which its transitions start and end. The shares are those at the coarser mesh's points, by the states' weights in the atoms' spheres.

#### Energy loss and films

A fast electron loses energy in proportion to −Im(1/ε), which peaks at a plasmon, where ε₁ passes through zero. A peak at which ε₁ stays far from zero comes from transitions between bands, and the main plasmon can lie above the range shown. Local fields, which are left out, move such peaks, and transitions above 30 eV count here only by their static part.

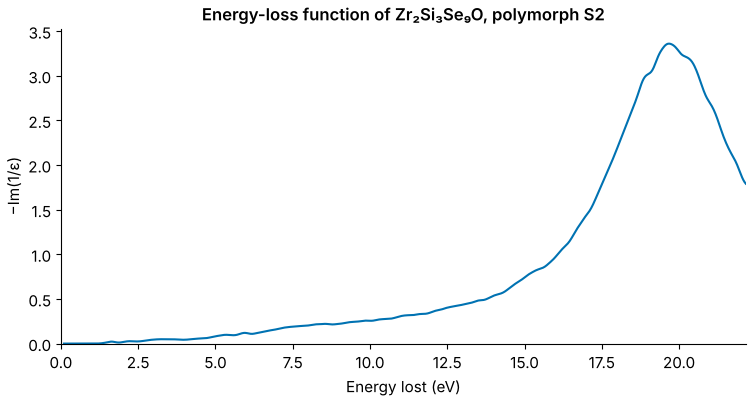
The loss function of the mean permittivity, as fast electrons would see it at small angles, moved up by 0.41 eV to HSE06's gap, smoothed by 0.1 eV.

| Peak (eV) | −Im(1/ε) | ε₁ there | ε₂ there |
| --- | --- | --- | --- |
| 19.68 | 3.36 | 0.06 | 0.28 |

A free-standing film of thickness d passes the share |(1 − r²) e^(iδ) / (1 − r² e^(2iδ))|² of the light, with r = (√ε − 1)/(√ε + 1) and δ = 2π √ε d/λ. The table gives it in %, for the mean permittivity.

| Wavelength (nm) | 50 nm | 200 nm | 1000 nm |
| --- | --- | --- | --- |
| 193 | 0.2 | 0.0 | 0.0 |
| 248 | 1.2 | 0.0 | 0.0 |
| 355 | 21.8 | 0.7 | 0.0 |
| 405 | 23.6 | 1.6 | 0.0 |
| 486 | 31.1 | 11.2 | 0.0 |
| 589 | 30.6 | 17.9 | 0.1 |
| 656 | 37.7 | 39.1 | 8.8 |
| 1064 | 58.1 | 99.2 | 84.3 |
| 1550 | 74.9 | 52.5 | 45.7 |
| 2500 | 88.5 | 46.2 | 91.1 |

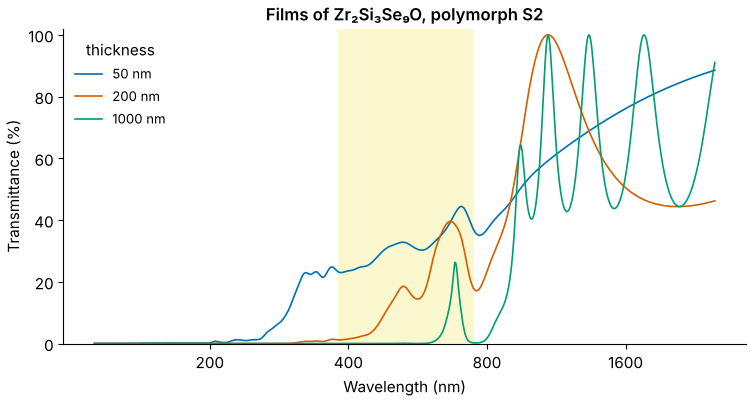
The transmittance of free-standing films of fine grains, with their interference fringes, moved up by 0.41 eV to HSE06's gap. Yellow marks the visible range.

#### Refractive index

Under the gap the principal indices are the roots of the tensor's eigenvalues, and the birefringence is the greatest less the least. The lattice's part, which lowers the index in the infrared, is left out.

| Wavelength (nm) | Least | Middle | Greatest | Mean | Birefringence |
| --- | --- | --- | --- | --- | --- |
| 1550 | 2.359 | 2.713 | 2.836 | 2.636 | 0.477 |
| 2500 | 2.344 | 2.686 | 2.790 | 2.606 | 0.446 |
| 5000 | 2.337 | 2.674 | 2.771 | 2.594 | 0.434 |

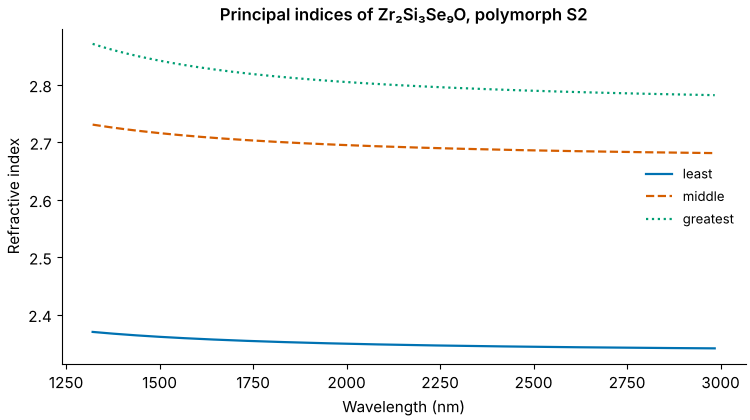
The three principal refractive indices where the crystal doesn't absorb by direct transitions, moved up by 0.41 eV to HSE06's gap. The lattice's part is left out.

Up to 0.78 eV the mean permittivity fits Sellmeier's form n² = 5.0113 + 1.7310 λ²/(λ² − 0.30002), with λ in µm, and misses by 5.7e-05 as a root mean square. From it come the group index, n − λ dn/dλ, and the dispersion of the group velocity, λ³/(2πc²) d²n/dλ². The lattice's part, which turns the dispersion negative in the infrared, is left out.

| Wavelength (nm) | Index | Group index | Dispersion (fs²/mm) |
| --- | --- | --- | --- |
| 2500 | 2.613 | 2.648 | 495 |

#### Excitons

The gap is indirect, so this is the exciton between the two band edges, and not the one that light makes directly. The band structure's run gave the edges' curvatures along x, y and z, as inverse masses in units of the free electron's: 6.772, 0.042, 0.031 for holes and 4.199, 0.252, 0.178 for electrons. Their means are 2.282 and 1.543, so the reduced mass is μ = 1/(2.282 + 1.543) = 0.261. With the electronic permittivity ε = 6.74, the hydrogen model binds an exciton by 13.606 eV × μ/ε² = 78 meV, at a radius of 0.529 Å × ε/μ = 13.6 Å. The model leaves out the masses' anisotropy, and the lattice's own screening, which would lower the binding. kT at 300 K is 25.9 meV.

#### As a solar absorber

A film of thickness d with a mirror behind it absorbs the share 1 − exp(−2αd) of each energy in the standard spectrum AM1.5G (ASTM G173, 1000 W/m²), which gives its short-circuit current J. Its dark current is taken as the emission of a perfect absorber with its gap of 1.0361 eV, without spin–orbit coupling, at 300 K: J₀ = 2πq (kT)³ (x² + 2x + 2) exp(−x)/(h³c²) = 1.81e-12 mA/cm², with q the electron's charge and x the gap over kT. So a weak edge lowers the current, and isn't allowed to raise the open-circuit voltage, V = kT ln(J/J₀ + 1)/q. The efficiency is the greatest power on the diode's curve, J × V × the fill factor, over the sunlight's. All the sunlight above the gap would give 46.3 mA/cm² and 31.8%, which is Shockley and Queisser's limit. Defects, reflection and transport are left out.

| Thickness (nm) | J (mA/cm²) | Share of the light above the gap (%) | V (V) | Fill factor | Efficiency (%) |
| --- | --- | --- | --- | --- | --- |
| 50 | 13.17 | 28 | 0.766 | 0.856 | 8.6 |
| 100 | 19.72 | 43 | 0.776 | 0.857 | 13.1 |
| 200 | 26.19 | 57 | 0.783 | 0.858 | 17.6 |
| 500 | 32.32 | 70 | 0.789 | 0.859 | 21.9 |
| 1000 | 34.89 | 75 | 0.791 | 0.859 | 23.7 |
| 2000 | 36.22 | 78 | 0.792 | 0.859 | 24.6 |
| 5000 | 37.32 | 81 | 0.792 | 0.859 | 25.4 |

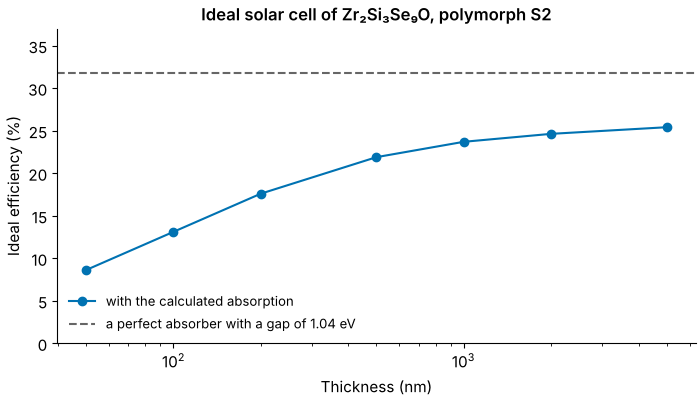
An ideal solar cell's efficiency against the film's thickness, with two passes of the light and a perfect absorber's dark current.

#### Error bars

Each value was found again from the coarser mesh's spectrum, and with the gap raised by its own error bar. Its error bar is the root of the sum of the two changes' squares. That covers the sampling of the Brillouin zone alone. The last column has each value with r²SCAN+rVV10's own gap, and so shows how much it hangs on the functional. Neither covers excitons, local fields or the lattice's motion.

|  | Finer mesh | Coarser mesh | Gap raised by its error bar | ± | With no shift |
| --- | --- | --- | --- | --- | --- |
| Mean electronic permittivity after the shift | 6.742 | 6.606 | 6.718 | 0.138 | 7.300 |
| Least principal permittivity | 5.452 | 5.468 | 5.436 | 0.023 | 5.796 |
| Greatest principal permittivity | 7.645 | 7.207 | 7.613 | 0.439 | 8.392 |
| Mean index at 1550 nm | 2.6361 | 2.6035 | 2.6303 | 0.0330 | – |
| Birefringence at 1550 nm without local fields | 0.4766 | 0.3697 | 0.4724 | 0.1070 | – |
| Energy at which absorption first reaches 1 per µm (eV) | 1.387 | 1.583 | 1.406 | 0.197 | 1.013 |
| Absorption 0.5 eV above the least direct gap (1/µm) | 3.19 | 0.49 | 3.24 | 2.70 | 2.30 |
| Absorption 1 eV above the least direct gap (1/µm) | 4.83 | 3.40 | 4.88 | 1.43 | 3.80 |
| Ideal solar efficiency of a 500 nm film (%) | 21.89 | 17.67 | 22.07 | 4.23 | 14.66 |
| Ideal solar efficiency of a 2 µm film (%) | 24.63 | 19.78 | 24.87 | 4.86 | 16.69 |
| Solar limit of a perfect absorber with the same gap (%) | 31.78 | 31.78 | 31.95 | 0.17 | 20.10 |
| Reflectance at 589 nm (%) | 23.93 | 23.76 | 23.97 | 0.17 | 24.45 |

The error bar of HSE06's gaps is the 0.0204 eV between its two meshes, and covers the mesh alone.

#### Limits

The shift rests on HSE06. Another hybrid can give another gap, which the error bars don't cover.

Local fields differ between the axes, so they can change the birefringence by far more than its error bar here. A self-consistent response to a field includes them, and this spectrum doesn't.

Gaussians at a few k-points give the absorption just above the edge as separate bumps, and what they spill under the least direct gap is cut from ε₂ but kept in ε₁. So the onset and any thin film's efficiency are rough.



Further known sources of error: the limited number of empty bands.

## Carrier masses of Zr2Si3Se9O (S2)

The bands are VASP's, in r²SCAN, with a Hubbard U where the polymorph has one.

The values are those of state S2, which stands for the polymorph.

### The bands

The cell, in Å, is the one relaxed in r²SCAN+rVV10, with 45 atoms. Tensors below are in its Cartesian frame, directions in square brackets are the nearest short multiples of its vectors, within 8°, and k-points are fractions of its reciprocal vectors.

```
    3.5826    -0.0006     0.0002
   -1.7934    14.8788     0.0081
   -0.0022    -0.2205    22.2808
```

The density was found in r²SCAN without spin–orbit coupling, in VASP, with plane waves to 500 eV on a 7×2×2 mesh. rVV10, which serves the forces, is left out.

VASP printed these iterations, with the energy, its change and the residuals:

```
       N       E                     dE             d eps       ncg     rms          rms(c)
DAV:   1    -0.682318264173E+03   -0.68232E+03   -0.12934E+01  7520   0.109E+01    0.574E+00
DAV:   2    -0.681868247443E+03    0.45002E+00   -0.94105E-01  7888   0.370E+00    0.352E+00
DAV:   3    -0.681878144897E+03   -0.98975E-02   -0.64207E-01  8152   0.197E+00    0.130E+00
DAV:   4    -0.681873002180E+03    0.51427E-02   -0.88776E-02  8760   0.113E+00    0.416E-01
DAV:   5    -0.681873624448E+03   -0.62227E-03   -0.20707E-02  8416   0.367E-01    0.157E-01
DAV:   6    -0.681873386884E+03    0.23756E-03   -0.25404E-03  8296   0.191E-01    0.752E-02
DAV:   7    -0.681873386620E+03    0.26432E-06   -0.13113E-03  8304   0.114E-01    0.458E-02
DAV:   8    -0.681873358776E+03    0.27843E-04   -0.24657E-04  5656   0.738E-02    0.163E-02
DAV:   9    -0.681873418666E+03   -0.59890E-04   -0.11228E-04  5096   0.263E-02    0.111E-02
DAV:  10    -0.681873439173E+03   -0.20507E-04   -0.15273E-05  4432   0.196E-02    0.589E-03
DAV:  11    -0.681873455555E+03   -0.16382E-04   -0.22165E-05  4400   0.182E-02    0.333E-03
DAV:  12    -0.681873457579E+03   -0.20236E-05   -0.10374E-05  4320   0.176E-02
   1 F= -.68187346E+03 E0= -.68187346E+03  d E =-.365872E-26
```

Transport needs the bands' slopes within a few kT of each edge, which a uniform mesh smooths over where a valley is narrow. So the levels were found on a 12×4×2 mesh, and its spacing was then halved, up to three times, wherever a band bends sharply near an edge. That gave 272 distinct k-points, 52 of them on the uniform mesh. 14 valence and 9 conduction bands come within 1.2 eV of the edges, and BoltzTraP2 fitted each by a Fourier series that reaches 220 Å in real space. The density, the levels and the fit took 15703 s on 16 CPUs (Intel Xeon @ 2.80GHz).

These are the levels in eV that VASP returned at the 160 k-points that come nearest to either edge, with the nearest first. V1 is the highest valence level and C1 the lowest conduction level.

| k | V3 | V2 | V1 | C1 | C2 | C3 |
| --- | --- | --- | --- | --- | --- | --- |
| (0, 0.5, 0) | 2.7947 | 2.8037 | 2.8302 | 3.4860 | 3.5345 | 3.6134 |
| (0, 0.062, −0.125) | 2.7849 | 2.8106 | 2.8332 | 3.5080 | 3.5336 | 3.5808 |
| (0, 0.125, −0.125) | 2.7859 | 2.8096 | 2.8332 | 3.5060 | 3.5322 | 3.5863 |
| (0, 0.125, −0.25) | 2.7842 | 2.8113 | 2.8331 | 3.5088 | 3.5306 | 3.5805 |
| (0, 0, 0) | 2.7852 | 2.8105 | 2.8330 | 3.5071 | 3.5361 | 3.5798 |
| (0, 0.062, −0.25) | 2.7832 | 2.8124 | 2.8330 | 3.5108 | 3.5316 | 3.5753 |
| (0, 0.062, 0) | 2.7854 | 2.8104 | 2.8329 | 3.5062 | 3.5357 | 3.5814 |
| (0, 0.188, −0.25) | 2.7856 | 2.8102 | 2.8329 | 3.5047 | 3.5316 | 3.5855 |
| (0, 0.188, −0.125) | 2.7873 | 2.8085 | 2.8329 | 3.5022 | 3.5321 | 3.5925 |
| (0, 0, 0.125) | 2.7844 | 2.8114 | 2.8328 | 3.5079 | 3.5358 | 3.5770 |
| (0, 0.438, 0) | 2.7941 | 2.8043 | 2.8303 | 3.4867 | 3.5345 | 3.6122 |
| (0, 0.5, 0.125) | 2.7929 | 2.8059 | 2.8298 | 3.4868 | 3.5354 | 3.6064 |
| (0, 0, 0.25) | 2.7827 | 2.8135 | 2.8325 | 3.5099 | 3.5350 | 3.5707 |
| (0, 0.125, 0) | 2.7862 | 2.8100 | 2.8325 | 3.5035 | 3.5350 | 3.5858 |
| (0, 0.062, −0.375) | 2.7815 | 2.8146 | 2.8324 | 3.5128 | 3.5313 | 3.5681 |
| (0, 0.125, −0.375) | 2.7824 | 2.8138 | 2.8324 | 3.5098 | 3.5324 | 3.5713 |
| (0, 0.25, −0.125) | 2.7890 | 2.8072 | 2.8324 | 3.4977 | 3.5328 | 3.5985 |
| (0, 0.25, −0.25) | 2.7871 | 2.8092 | 2.8323 | 3.5000 | 3.5335 | 3.5896 |
| (0, 0.062, 0.125) | 2.7844 | 2.8121 | 2.8323 | 3.5058 | 3.5376 | 3.5761 |
| (0, 0.438, 0.125) | 2.7918 | 2.8075 | 2.8294 | 3.4872 | 3.5356 | 3.6035 |
| (0, 0, 0.375) | 2.7811 | 2.8154 | 2.8321 | 3.5125 | 3.5335 | 3.5648 |
| (0, 0.188, 0) | 2.7873 | 2.8093 | 2.8321 | 3.4998 | 3.5344 | 3.5916 |
| (0, 0, 0.5) | 2.7805 | 2.8161 | 2.8319 | 3.5139 | 3.5325 | 3.5625 |
| (0, 0.188, −0.375) | 2.7836 | 2.8131 | 2.8319 | 3.5052 | 3.5351 | 3.5740 |
| (0, 0.312, −0.125) | 2.7908 | 2.8061 | 2.8318 | 3.4935 | 3.5337 | 3.6034 |
| (0, 0.062, 0.5) | 2.7807 | 2.8161 | 2.8317 | 3.5121 | 3.5343 | 3.5625 |
| (0, 0.062, 0.25) | 2.7826 | 2.8145 | 2.8316 | 3.5071 | 3.5389 | 3.5678 |
| (0, 0.438, −0.125) | 2.7932 | 2.8050 | 2.8304 | 3.4878 | 3.5351 | 3.6076 |
| (0, 0.25, 0) | 2.7889 | 2.8083 | 2.8315 | 3.4956 | 3.5341 | 3.5980 |
| (0, 0.125, 0.125) | 2.7848 | 2.8124 | 2.8315 | 3.5026 | 3.5380 | 3.5784 |
| (0, 0.312, −0.25) | 2.7887 | 2.8084 | 2.8315 | 3.4956 | 3.5354 | 3.5925 |
| (0, 0.062, 0.375) | 2.7812 | 2.8161 | 2.8313 | 3.5096 | 3.5381 | 3.5618 |
| (0, 0.25, −0.375) | 2.7849 | 2.8125 | 2.8312 | 3.5005 | 3.5381 | 3.5760 |
| (0, 0.125, 0.5) | 2.7814 | 2.8161 | 2.8311 | 3.5081 | 3.5381 | 3.5625 |
| (0, 0.375, −0.125) | 2.7924 | 2.8052 | 2.8311 | 3.4901 | 3.5345 | 3.6066 |
| (0, 0.312, 0) | 2.7907 | 2.8070 | 2.8310 | 3.4918 | 3.5342 | 3.6039 |
| (0, 0.5, 0.25) | 2.7900 | 2.8100 | 2.8287 | 3.4886 | 3.5389 | 3.5913 |
| (0, 0.375, 0) | 2.7925 | 2.8056 | 2.8306 | 3.4887 | 3.5343 | 3.6089 |
| (0, 0.375, −0.25) | 2.7898 | 2.8082 | 2.8306 | 3.4921 | 3.5370 | 3.5937 |
| (0, 0.188, 0.125) | 2.7857 | 2.8124 | 2.8306 | 3.4988 | 3.5375 | 3.5829 |
| (0, 0.375, 0.125) | 2.7902 | 2.8093 | 2.8292 | 3.4888 | 3.5359 | 3.5992 |
| (0, 0.438, 0.25) | 2.7891 | 2.8117 | 2.8279 | 3.4888 | 3.5394 | 3.5883 |
| (0, 0.125, 0.25) | 2.7830 | 2.8153 | 2.8304 | 3.5034 | 3.5414 | 3.5676 |
| (0, 0.125, 0.375) | 2.7816 | 2.8168 | 2.8302 | 3.5055 | 3.5431 | 3.5597 |
| (0, 0.188, 0.5) | 2.7824 | 2.8160 | 2.8302 | 3.5036 | 3.5425 | 3.5625 |
| (0, 0.312, −0.375) | 2.7863 | 2.8121 | 2.8302 | 3.4965 | 3.5408 | 3.5771 |
| (0, 0.25, 0.125) | 2.7870 | 2.8119 | 2.8299 | 3.4949 | 3.5368 | 3.5885 |
| (0, 0.438, −0.25) | 2.7903 | 2.8087 | 2.8296 | 3.4898 | 3.5381 | 3.5932 |
| (0, 0.312, 0.125) | 2.7885 | 2.8108 | 2.8294 | 3.4915 | 3.5362 | 3.5941 |
| (0, 0.375, 0.25) | 2.7877 | 2.8136 | 2.8274 | 3.4901 | 3.5399 | 3.5843 |
| (0, 0.25, 0.5) | 2.7836 | 2.8158 | 2.8292 | 3.4993 | 3.5465 | 3.5626 |
| (0, 0.5, 0.375) | 2.7879 | 2.8136 | 2.8271 | 3.4902 | 3.5460 | 3.5749 |
| (0, 0.188, 0.25) | 2.7838 | 2.8158 | 2.8291 | 3.4995 | 3.5419 | 3.5704 |
| (0, 0.375, −0.375) | 2.7874 | 2.8121 | 2.8291 | 3.4933 | 3.5431 | 3.5773 |
| (0, 0.438, 0.375) | 2.7873 | 2.8149 | 2.8264 | 3.4904 | 3.5469 | 3.5723 |
| (0, 0.188, 0.375) | 2.7825 | 2.8173 | 2.8288 | 3.5013 | 3.5469 | 3.5593 |
| (0, 0.5, 0.5) | 2.7872 | 2.8152 | 2.8262 | 3.4907 | 3.5541 | 3.5634 |
| (0, 0.438, −0.375) | 2.7880 | 2.8126 | 2.8280 | 3.4911 | 3.5448 | 3.5765 |
| (0, 0.312, 0.5) | 2.7849 | 2.8156 | 2.8281 | 3.4957 | 3.5498 | 3.5628 |
| (0, 0.438, 0.5) | 2.7869 | 2.8153 | 2.8265 | 3.4913 | 3.5537 | 3.5633 |
| (0, 0.25, 0.25) | 2.7849 | 2.8158 | 2.8280 | 3.4957 | 3.5413 | 3.5748 |
| (0, 0.375, 0.375) | 2.7862 | 2.8163 | 2.8261 | 3.4917 | 3.5476 | 3.5690 |
| (0, 0.25, 0.375) | 2.7836 | 2.8175 | 2.8275 | 3.4974 | 3.5483 | 3.5615 |
| (0, 0.312, 0.25) | 2.7863 | 2.8150 | 2.8274 | 3.4925 | 3.5405 | 3.5796 |
| (0, 0.375, 0.5) | 2.7861 | 2.8154 | 2.8271 | 3.4929 | 3.5522 | 3.5630 |
| (0, 0.312, 0.375) | 2.7849 | 2.8172 | 2.8265 | 3.4941 | 3.5482 | 3.5652 |
| (0.021, 0.5, 0) | 2.7617 | 2.7712 | 2.7952 | 3.5076 | 3.5549 | 3.6334 |
| (0.021, 0.438, 0) | 2.7613 | 2.7715 | 2.7953 | 3.5080 | 3.5549 | 3.6326 |
| (0.021, 0.5, −0.125) | 2.7599 | 2.7734 | 2.7948 | 3.5083 | 3.5560 | 3.6264 |
| (0.021, 0.5, 0.125) | 2.7602 | 2.7729 | 2.7950 | 3.5084 | 3.5559 | 3.6271 |
| (0.021, 0.438, 0.125) | 2.7592 | 2.7743 | 2.7946 | 3.5085 | 3.5562 | 3.6245 |
| (0.021, −0.438, 0) | 2.7609 | 2.7719 | 2.7953 | 3.5085 | 3.5548 | 3.6319 |
| (0.021, −0.438, −0.125) | 2.7587 | 2.7749 | 2.7945 | 3.5088 | 3.5562 | 3.6234 |
| (0.021, 0.438, −0.125) | 2.7603 | 2.7724 | 2.7954 | 3.5091 | 3.5556 | 3.6278 |
| (0.021, 0.375, 0) | 2.7599 | 2.7726 | 2.7956 | 3.5097 | 3.5547 | 3.6297 |
| (0.021, −0.438, 0.125) | 2.7602 | 2.7723 | 2.7956 | 3.5097 | 3.5554 | 3.6279 |
| (0.021, 0.375, 0.125) | 2.7578 | 2.7759 | 2.7944 | 3.5098 | 3.5564 | 3.6206 |
| (0.021, 0.438, 0.25) | 2.7566 | 2.7780 | 2.7935 | 3.5100 | 3.5601 | 3.6097 |
| (0.021, 0.5, −0.25) | 2.7571 | 2.7770 | 2.7939 | 3.5100 | 3.5597 | 3.6117 |
| (0.021, 0.5, 0.25) | 2.7574 | 2.7764 | 2.7942 | 3.5102 | 3.5595 | 3.6126 |
| (0.021, −0.438, −0.25) | 2.7562 | 2.7786 | 2.7932 | 3.5103 | 3.5602 | 3.6085 |
| (0.021, −0.375, −0.125) | 2.7572 | 2.7765 | 2.7944 | 3.5105 | 3.5564 | 3.6191 |
| (0.021, −0.375, 0) | 2.7594 | 2.7731 | 2.7956 | 3.5106 | 3.5547 | 3.6285 |
| (0.021, 0.438, −0.25) | 2.7575 | 2.7757 | 2.7948 | 3.5110 | 3.5589 | 3.6137 |
| (0.021, 0.375, 0.25) | 2.7554 | 2.7797 | 2.7930 | 3.5111 | 3.5607 | 3.6059 |
| (0.021, 0.375, −0.125) | 2.7596 | 2.7724 | 2.7961 | 3.5112 | 3.5550 | 3.6271 |
| (0.021, 0.5, −0.375) | 2.7552 | 2.7800 | 2.7929 | 3.5115 | 3.5671 | 3.5956 |
| (0.021, −0.438, 0.25) | 2.7576 | 2.7754 | 2.7951 | 3.5115 | 3.5586 | 3.6142 |
| (0.021, 0.438, 0.375) | 2.7548 | 2.7808 | 2.7925 | 3.5116 | 3.5677 | 3.5939 |
| (0.021, 0.5, 0.375) | 2.7553 | 2.7796 | 2.7931 | 3.5116 | 3.5668 | 3.5963 |
| (0.021, −0.375, −0.25) | 2.7549 | 2.7803 | 2.7929 | 3.5117 | 3.5608 | 3.6045 |
| (0.021, −0.438, −0.375) | 2.7545 | 2.7812 | 2.7923 | 3.5119 | 3.5679 | 3.5930 |
| (0.021, 0.5, 0.5) | 2.7545 | 2.7811 | 2.7924 | 3.5120 | 3.5748 | 3.5849 |
| (0.021, −0.375, 0.125) | 2.7593 | 2.7725 | 2.7963 | 3.5121 | 3.5547 | 3.6266 |
| (0.021, 0.312, 0.125) | 2.7562 | 2.7773 | 2.7946 | 3.5122 | 3.5567 | 3.6156 |
| (0.021, 0.438, −0.375) | 2.7553 | 2.7791 | 2.7937 | 3.5123 | 3.5659 | 3.5974 |
| (0.021, 0.438, 0.5) | 2.7543 | 2.7812 | 2.7926 | 3.5124 | 3.5745 | 3.5848 |
| (0.021, 0.312, 0) | 2.7582 | 2.7739 | 2.7960 | 3.5126 | 3.5546 | 3.6251 |
| (0.021, 0.375, 0.375) | 2.7538 | 2.7820 | 2.7922 | 3.5127 | 3.5684 | 3.5908 |
| (0.021, −0.438, 0.375) | 2.7553 | 2.7788 | 2.7940 | 3.5128 | 3.5654 | 3.5978 |
| (0.021, −0.438, 0.5) | 2.7542 | 2.7812 | 2.7927 | 3.5128 | 3.5742 | 3.5847 |
| (0.021, 0.375, −0.25) | 2.7572 | 2.7751 | 2.7958 | 3.5132 | 3.5577 | 3.6143 |
| (0.021, 0.312, 0.25) | 2.7540 | 2.7811 | 2.7929 | 3.5133 | 3.5612 | 3.6014 |
| (0.021, −0.312, −0.125) | 2.7557 | 2.7778 | 2.7946 | 3.5133 | 3.5568 | 3.6140 |
| (0.021, −0.375, −0.375) | 2.7534 | 2.7823 | 2.7922 | 3.5134 | 3.5685 | 3.5896 |
| (0.021, −0.312, 0) | 2.7576 | 2.7744 | 2.7961 | 3.5137 | 3.5545 | 3.6235 |
| (0.021, 0.375, 0.5) | 2.7536 | 2.7813 | 2.7931 | 3.5139 | 3.5732 | 3.5844 |
| (0.021, −0.375, 0.25) | 2.7570 | 2.7750 | 2.7961 | 3.5141 | 3.5573 | 3.6143 |
| (0.021, 0.375, −0.375) | 2.7548 | 2.7786 | 2.7947 | 3.5142 | 3.5641 | 3.5982 |
| (0.021, −0.312, −0.25) | 2.7535 | 2.7814 | 2.7930 | 3.5142 | 3.5614 | 3.5999 |
| (0.021, 0.312, −0.125) | 2.7582 | 2.7730 | 2.7968 | 3.5144 | 3.5541 | 3.6243 |
| (0.021, −0.375, 0.5) | 2.7533 | 2.7813 | 2.7934 | 3.5146 | 3.5725 | 3.5844 |
| (0.021, 0.312, 0.375) | 2.7526 | 2.7829 | 2.7924 | 3.5149 | 3.5689 | 3.5870 |
| (0.021, −0.375, 0.375) | 2.7546 | 2.7784 | 2.7950 | 3.5151 | 3.5635 | 3.5983 |
| (0.021, 0.25, 0.125) | 2.7547 | 2.7783 | 2.7950 | 3.5154 | 3.5573 | 3.6102 |
| (0.021, −0.312, 0.125) | 2.7577 | 2.7734 | 2.7970 | 3.5156 | 3.5538 | 3.6231 |
| (0.021, −0.312, −0.375) | 2.7522 | 2.7830 | 2.7927 | 3.5159 | 3.5690 | 3.5858 |
| (0.021, 0.25, 0) | 2.7565 | 2.7750 | 2.7966 | 3.5162 | 3.5545 | 3.6195 |
| (0.021, 0.25, 0.25) | 2.7526 | 2.7819 | 2.7935 | 3.5163 | 3.5620 | 3.5966 |
| (0.021, 0.312, 0.5) | 2.7525 | 2.7816 | 2.7939 | 3.5165 | 3.5709 | 3.5840 |
| (0.021, 0.312, −0.25) | 2.7561 | 2.7752 | 2.7967 | 3.5165 | 3.5561 | 3.6133 |
| (0.021, −0.25, −0.125) | 2.7542 | 2.7786 | 2.7952 | 3.5167 | 3.5574 | 3.6085 |
| (0.021, 0.312, −0.375) | 2.7538 | 2.7785 | 2.7957 | 3.5173 | 3.5619 | 3.5980 |
| (0.021, −0.25, −0.25) | 2.7522 | 2.7819 | 2.7938 | 3.5174 | 3.5621 | 3.5951 |
| (0.021, −0.312, 0.5) | 2.7522 | 2.7815 | 2.7942 | 3.5175 | 3.5700 | 3.5839 |
| (0.021, −0.25, 0) | 2.7560 | 2.7754 | 2.7967 | 3.5175 | 3.5545 | 3.6176 |
| (0.021, −0.312, 0.25) | 2.7558 | 2.7753 | 2.7970 | 3.5178 | 3.5555 | 3.6127 |
| (0.021, 0.25, 0.375) | 2.7514 | 2.7833 | 2.7933 | 3.5180 | 3.5691 | 3.5832 |
| (0.021, 0.25, −0.125) | 2.7566 | 2.7740 | 2.7975 | 3.5184 | 3.5532 | 3.6197 |
| (0.021, −0.312, 0.375) | 2.7535 | 2.7785 | 2.7960 | 3.5185 | 3.5611 | 3.5978 |
| (0.021, 0.188, 0.125) | 2.7534 | 2.7788 | 2.7958 | 3.5191 | 3.5580 | 3.6047 |
| (0.021, −0.25, −0.375) | 2.7510 | 2.7832 | 2.7937 | 3.5192 | 3.5689 | 3.5822 |
| (0.021, 0.188, 0.25) | 2.7515 | 2.7819 | 2.7945 | 3.5198 | 3.5626 | 3.5920 |
| (0.021, −0.25, 0.125) | 2.7560 | 2.7744 | 2.7976 | 3.5198 | 3.5529 | 3.6181 |
| (0.021, 0.25, 0.5) | 2.7513 | 2.7817 | 2.7948 | 3.5200 | 3.5678 | 3.5835 |
| (0.021, 0.188, 0) | 2.7550 | 2.7759 | 2.7972 | 3.5201 | 3.5548 | 3.6133 |
| (0.021, −0.188, −0.125) | 2.7531 | 2.7789 | 2.7960 | 3.5204 | 3.5582 | 3.6031 |
| (0.021, 0.25, −0.25) | 2.7547 | 2.7758 | 2.7975 | 3.5207 | 3.5542 | 3.6106 |
| (0.021, 0.062, −0.125) | 2.7526 | 2.7770 | 2.7985 | 3.5285 | 3.5540 | 3.6023 |
| (0.021, 0.125, −0.25) | 2.7520 | 2.7775 | 2.7985 | 3.5294 | 3.5513 | 3.6017 |
| (0.021, −0.125, 0.25) | 2.7516 | 2.7779 | 2.7985 | 3.5304 | 3.5512 | 3.6001 |
| (0.021, 0.062, −0.25) | 2.7510 | 2.7785 | 2.7984 | 3.5315 | 3.5521 | 3.5966 |
| (0.021, 0.125, −0.125) | 2.7536 | 2.7761 | 2.7984 | 3.5264 | 3.5527 | 3.6079 |
| (0.021, −0.125, 0.125) | 2.7532 | 2.7764 | 2.7984 | 3.5273 | 3.5529 | 3.6060 |
| (0.021, −0.062, 0.125) | 2.7523 | 2.7773 | 2.7984 | 3.5288 | 3.5546 | 3.6008 |
| (0.021, 0, 0) | 2.7527 | 2.7771 | 2.7983 | 3.5276 | 3.5568 | 3.6008 |
| (0.021, 0, −0.125) | 2.7520 | 2.7778 | 2.7983 | 3.5286 | 3.5562 | 3.5983 |
| (0.021, −0.062, 0.25) | 2.7507 | 2.7789 | 2.7983 | 3.5316 | 3.5529 | 3.5950 |
| (0.021, −0.188, −0.25) | 2.7512 | 2.7818 | 2.7949 | 3.5211 | 3.5625 | 3.5909 |
| (0.021, −0.188, 0.25) | 2.7528 | 2.7769 | 2.7982 | 3.5267 | 3.5518 | 3.6051 |
| (0.021, −0.062, 0) | 2.7529 | 2.7770 | 2.7982 | 3.5270 | 3.5564 | 3.6019 |
| (0.021, 0.25, −0.375) | 2.7526 | 2.7788 | 2.7966 | 3.5212 | 3.5591 | 3.5969 |
| (0.021, −0.25, 0.5) | 2.7510 | 2.7817 | 2.7952 | 3.5212 | 3.5666 | 3.5835 |
| (0.021, 0, 0.125) | 2.7519 | 2.7780 | 2.7981 | 3.5282 | 3.5569 | 3.5975 |
| (0.021, 0.062, 0) | 2.7530 | 2.7769 | 2.7981 | 3.5264 | 3.5563 | 3.6029 |
| (0.021, 0.188, −0.25) | 2.7533 | 2.7766 | 2.7981 | 3.5253 | 3.5523 | 3.6066 |
| (0.021, 0.188, −0.125) | 2.7549 | 2.7751 | 2.7981 | 3.5227 | 3.5526 | 3.6140 |
| (0.021, −0.188, 0.125) | 2.7545 | 2.7755 | 2.7981 | 3.5240 | 3.5524 | 3.6121 |
| (0.021, 0, −0.25) | 2.7504 | 2.7795 | 2.7980 | 3.5309 | 3.5553 | 3.5920 |
| (0.021, 0.062, −0.375) | 2.7493 | 2.7805 | 2.7979 | 3.5336 | 3.5522 | 3.5889 |

BoltzTraP2 returned 2.8333 eV for the valence band's top and 3.4860 eV for the conduction band's bottom. Their difference is a gap of 0.653 eV, against 0.632 eV in the run that relaxed the cell, which had rVV10 and other settings. A semilocal gap is too narrow, and a hybrid functional widens it by mixing in exact exchange. In separate runs in our DFT code, the dielectric-dependent hybrid of r²SCAN made this state's gap 0.756 eV wider than r²SCAN did, so for transport the two sides were moved that much further apart. That matters only for carriers that heat excites across it, and leaves the masses as they are.

A series can swing between its points, so 24 further k-points beside the edges were calculated and kept out of the fit:

| k | V1 calculated | V1 fitted | C1 calculated | C1 fitted |
| --- | --- | --- | --- | --- |
| (−0.002, 0.011, 0.035) | 2.8325 | 2.8325 | 3.5074 | 3.5074 |
| (0.013, −0.028, 0.026) | 2.8191 | 2.8190 | 3.5153 | 3.5153 |
| (0.008, 0.071, −0.095) | 2.8278 | 2.8278 | 3.5104 | 3.5104 |
| (0.034, −0.057, −0.176) | 2.7435 | 2.7437 | 3.5605 | 3.5605 |
| (−0.002, 0.011, −0.464) | 2.8315 | 2.8315 | 3.5141 | 3.5141 |
| (0.013, −0.028, −0.474) | 2.8180 | 2.8179 | 3.5219 | 3.5218 |
| (0.008, 0.071, 0.405) | 2.8259 | 2.8258 | 3.5127 | 3.5127 |
| (0.034, −0.057, 0.324) | 2.7440 | 2.7443 | 3.5662 | 3.5662 |
| (−0.002, 0.261, 0.035) | 2.8305 | 2.8305 | 3.4949 | 3.4949 |
| (0.013, 0.222, 0.026) | 2.8175 | 2.8174 | 3.5052 | 3.5052 |
| (0.008, 0.321, −0.095) | 2.8262 | 2.8262 | 3.4956 | 3.4956 |
| (0.034, 0.193, −0.176) | 2.7437 | 2.7439 | 3.5565 | 3.5566 |
| (−0.002, 0.261, −0.464) | 2.8291 | 2.8292 | 3.4994 | 3.4994 |
| (0.013, 0.222, −0.474) | 2.8162 | 2.8161 | 3.5097 | 3.5097 |
| (0.008, 0.321, 0.405) | 2.8213 | 2.8212 | 3.4973 | 3.4972 |
| (0.034, 0.193, 0.324) | 2.7405 | 2.7408 | 3.5533 | 3.5533 |
| (−0.002, −0.489, 0.035) | 2.8298 | 2.8297 | 3.4864 | 3.4864 |
| (0.013, 0.472, 0.026) | 2.8162 | 2.8161 | 3.4947 | 3.4947 |
| (0.008, −0.429, −0.095) | 2.8243 | 2.8242 | 3.4905 | 3.4905 |
| (0.034, 0.443, −0.176) | 2.7407 | 2.7409 | 3.5433 | 3.5433 |
| (−0.002, −0.489, −0.464) | 2.8258 | 2.8258 | 3.4909 | 3.4910 |
| (0.013, 0.472, −0.474) | 2.8128 | 2.8127 | 3.4993 | 3.4993 |
| (0.008, −0.429, 0.405) | 2.8226 | 2.8225 | 3.4949 | 3.4949 |
| (0.034, 0.443, 0.324) | 2.7394 | 2.7396 | 3.5444 | 3.5444 |

Over all the bands, weighted by how near each level is to its edge, the root mean square miss is 0.1 meV. The series doesn't overshoot the calculated edges.

### Valleys and band edges

A valley is a minimum of a band's distance from the gap. Minima with a barrier of under 15 meV between them count as one valley, which is placed at a point of symmetry if it holds one, and its depth is that of its lowest point. These lie within 0.3 eV of their edge. Copies are those that symmetry makes, less any that are joined in that way, and more copies or bands hold more carriers at the same energy.

| Carriers | k | Depth (eV) | Copies | Bands |
| --- | --- | --- | --- | --- |
| holes | (0, 0, 0) | 0.000 | 1 | 1 |
| holes | (0, 0, 0.5) | 0.016 | 1 | 1 |
| holes | (0, 0.5, 0) | 0.039 | 1 | 1 |
| electrons | (0, 0.5, 0) | 0.000 | 1 | 1 |
| electrons | (0, 0, 0.5) | 0.045 | 1 | 1 |
| electrons | (0, 0, 0.5) | 0.073 | 1 | 1 |
| electrons | (0, 0.5, 0.5) | 0.159 | 1 | 1 |
| electrons | (0, 0.5, 0) | 0.183 | 1 | 1 |
| electrons | (0, 0, 0) | 0.216 | 1 | 1 |

The highest valence band is 0.95 eV wide among the calculated points, and the lowest conduction band 0.85 eV.

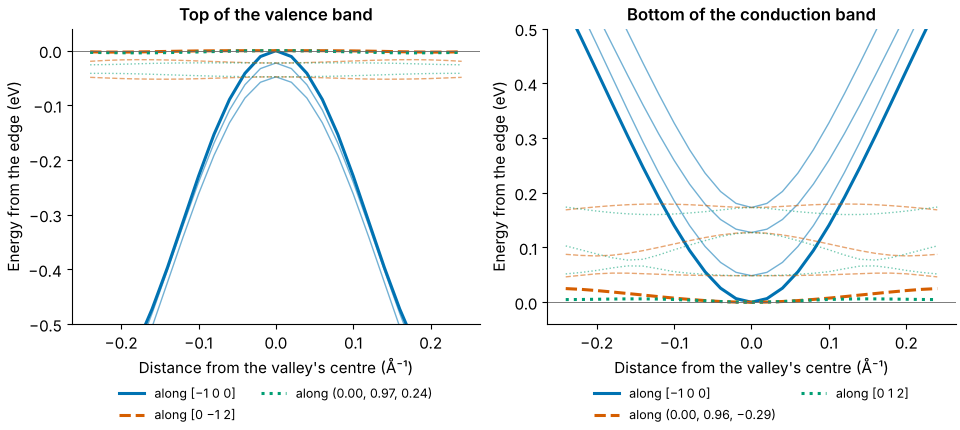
The interpolated bands of Zr2Si3Se9O (S2) near each edge, in r²SCAN, along the three principal axes of that side's conductivity. Thick lines are the band at the edge, and thin ones any of the next three that come into view. The two panels have their own scales.

The band at the holes' edge, in eV from that edge, through k = (0, 0, 0):

| Distance (Å⁻¹) | Along [−1 0 0] | Along [0 −1 2] | Along (0.00, 0.97, 0.24) |
| --- | --- | --- | --- |
| −0.24 | −0.6658 | −0.0024 | −0.0034 |
| −0.22 | −0.6342 | −0.0028 | −0.0038 |
| −0.20 | −0.5922 | −0.0029 | −0.0041 |
| −0.18 | −0.5384 | −0.0026 | −0.0043 |
| −0.16 | −0.4726 | −0.0022 | −0.0042 |
| −0.14 | −0.3962 | −0.0016 | −0.0038 |
| −0.12 | −0.3131 | −0.0011 | −0.0032 |
| −0.10 | −0.2298 | −0.0007 | −0.0026 |
| −0.08 | −0.1533 | −0.0005 | −0.0019 |
| −0.06 | −0.0895 | −0.0003 | −0.0013 |
| −0.04 | −0.0416 | −0.0003 | −0.0007 |
| −0.02 | −0.0110 | −0.0003 | −0.0004 |
| 0.00 | −0.0003 | −0.0003 | −0.0003 |
| 0.02 | −0.0110 | −0.0003 | −0.0004 |
| 0.04 | −0.0416 | −0.0003 | −0.0007 |
| 0.06 | −0.0895 | −0.0003 | −0.0013 |
| 0.08 | −0.1533 | −0.0005 | −0.0019 |
| 0.10 | −0.2298 | −0.0007 | −0.0026 |
| 0.12 | −0.3131 | −0.0011 | −0.0032 |
| 0.14 | −0.3962 | −0.0016 | −0.0038 |
| 0.16 | −0.4726 | −0.0022 | −0.0042 |
| 0.18 | −0.5384 | −0.0026 | −0.0043 |
| 0.20 | −0.5922 | −0.0029 | −0.0041 |
| 0.22 | −0.6342 | −0.0028 | −0.0038 |
| 0.24 | −0.6658 | −0.0024 | −0.0034 |

Its rise is its mean move away from the gap at ±0.04 Å⁻¹, and a parabola has m/mₑ = 3.81 eV Å² × k² over that rise. These masses are the fitted series' at this one point, and the next section's average over all the warm carriers.

| Along | Rise (meV) | Mass (mₑ) |
| --- | --- | --- |
| [−1 0 0] | 41.30 | 0.15 |
| [0 −1 2] | 0.00 | flat |
| (0.00, 0.97, 0.24) | 0.40 | 15 |

The band at the electrons' edge, in eV from that edge, through k = (0, 0.5, 0):

| Distance (Å⁻¹) | Along [−1 0 0] | Along (0.00, 0.96, −0.29) | Along [0 1 2] |
| --- | --- | --- | --- |
| −0.24 | 0.5411 | 0.0249 | 0.0048 |
| −0.22 | 0.4827 | 0.0235 | 0.0050 |
| −0.20 | 0.4231 | 0.0213 | 0.0054 |
| −0.18 | 0.3631 | 0.0187 | 0.0058 |
| −0.16 | 0.3038 | 0.0159 | 0.0061 |
| −0.14 | 0.2462 | 0.0131 | 0.0061 |
| −0.12 | 0.1913 | 0.0102 | 0.0057 |
| −0.10 | 0.1404 | 0.0075 | 0.0050 |
| −0.08 | 0.0946 | 0.0051 | 0.0039 |
| −0.06 | 0.0557 | 0.0030 | 0.0025 |
| −0.04 | 0.0257 | 0.0013 | 0.0012 |
| −0.02 | 0.0066 | 0.0003 | 0.0003 |
| 0.00 | 0.0000 | 0.0000 | 0.0000 |
| 0.02 | 0.0066 | 0.0003 | 0.0003 |
| 0.04 | 0.0257 | 0.0013 | 0.0012 |
| 0.06 | 0.0557 | 0.0030 | 0.0025 |
| 0.08 | 0.0946 | 0.0051 | 0.0039 |
| 0.10 | 0.1404 | 0.0075 | 0.0050 |
| 0.12 | 0.1913 | 0.0102 | 0.0057 |
| 0.14 | 0.2462 | 0.0131 | 0.0061 |
| 0.16 | 0.3038 | 0.0159 | 0.0061 |
| 0.18 | 0.3631 | 0.0187 | 0.0058 |
| 0.20 | 0.4231 | 0.0213 | 0.0054 |
| 0.22 | 0.4827 | 0.0235 | 0.0050 |
| 0.24 | 0.5411 | 0.0249 | 0.0048 |

Its rises and masses are found in the same way.

| Along | Rise (meV) | Mass (mₑ) |
| --- | --- | --- |
| [−1 0 0] | 25.70 | 0.24 |
| (0.00, 0.96, −0.29) | 1.30 | 4.7 |
| [0 1 2] | 1.20 | 5.1 |

### Effective masses

The mass that counts for conduction averages over every valley and band that the carriers occupy. With one time τ between collisions, σ = ne²τ/m, so the calculated σ/τ and n give the tensor 1/m without any knowledge of τ.

For holes at 300 K, BoltzTraP2 returned these densities and conductivities, with σ/τ in 10¹⁶ S/(m s):

| Fermi level into the band (eV) | Holes per cm³ | xx | xy | xz | yy | yz | zz |
| --- | --- | --- | --- | --- | --- | --- | --- |
| −0.230 | 1.12×10¹⁶ | 0.2032 | 0.0000 | 0.0000 | 0.0001 | −0.0001 | 0.0004 |
| −0.210 | 2.42×10¹⁶ | 0.4404 | −0.0001 | 0.0000 | 0.0003 | −0.0001 | 0.0008 |
| −0.190 | 5.24×10¹⁶ | 0.9544 | −0.0002 | 0.0000 | 0.0007 | −0.0003 | 0.0017 |
| −0.170 | 1.14×10¹⁷ | 2.0680 | −0.0004 | 0.0001 | 0.0015 | −0.0006 | 0.0037 |
| −0.150 | 2.46×10¹⁷ | 4.4791 | −0.0008 | 0.0002 | 0.0033 | −0.0013 | 0.0081 |
| −0.130 | 5.32×10¹⁷ | 9.6920 | −0.0017 | 0.0005 | 0.0071 | −0.0028 | 0.0175 |
| −0.110 | 1.15×10¹⁸ | 20.9293 | −0.0037 | 0.0011 | 0.0154 | −0.0059 | 0.0377 |
| −0.090 | 2.47×10¹⁸ | 44.9994 | −0.0079 | 0.0023 | 0.0329 | −0.0127 | 0.0806 |
| −0.070 | 5.27×10¹⁸ | 95.8724 | −0.0168 | 0.0048 | 0.0693 | −0.0267 | 0.1703 |
| −0.050 | 1.10×10¹⁹ | 200.5000 | −0.0352 | 0.0102 | 0.1416 | −0.0547 | 0.3495 |
| −0.030 | 2.23×10¹⁹ | 404.7170 | −0.0710 | 0.0209 | 0.2732 | −0.1057 | 0.6794 |
| −0.010 | 4.27×10¹⁹ | 769.1010 | −0.1349 | 0.0406 | 0.4801 | −0.1847 | 1.2007 |
| +0.010 | 7.49×10¹⁹ | 1339.8100 | −0.2350 | 0.0734 | 0.7400 | −0.2780 | 1.8387 |

Between those rows, the 1.0×10¹⁷ holes per cm³ of a net doping of 10¹⁷ have this σ/τ, in the same unit:

```
    1.8219    -0.0003     0.0001
   -0.0003     0.0013    -0.0005
    0.0001    -0.0005     0.0033
```

Dividing by ne²/mₑ = 0.2818, also in that unit, gives 1/m in 1/mₑ:

```
    6.465    -0.001     0.000
   -0.001     0.005    -0.002
    0.000    -0.002     0.012
```

Its principal masses are 0.15 along [1 0 0], over 30 along [0 −1 2] and over 30 along (0.00, 0.97, 0.24). The conductivity mass of grains side by side is their harmonic mean, 0.463 mₑ. The Fermi level lies 0.173 eV from the edge, inside the gap, where one parabolic band of free electrons would hold 3.08×10¹⁶ per cm³. The density-of-states mass is therefore (1.00×10¹⁷/3.08×10¹⁶)^(2/3) = 2.19 mₑ.

With four different tenths of the k-points left out of the fit, though never the two at the edges, the conductivity mass is 0.4626, 0.4628, 0.4627 and 0.4628. Its largest change, 2.8×10⁻⁴ mₑ, is taken as the error from the sampling.

For electrons at 300 K, BoltzTraP2 returned these densities and conductivities, with σ/τ in 10¹⁶ S/(m s):

| Fermi level into the band (eV) | Electrons per cm³ | xx | xy | xz | yy | yz | zz |
| --- | --- | --- | --- | --- | --- | --- | --- |
| −0.219 | 1.19×10¹⁶ | 0.1313 | 0.0000 | 0.0000 | 0.0019 | −0.0002 | 0.0012 |
| −0.199 | 2.59×10¹⁶ | 0.2846 | −0.0001 | 0.0000 | 0.0041 | −0.0005 | 0.0026 |
| −0.179 | 5.60×10¹⁶ | 0.6168 | −0.0001 | 0.0001 | 0.0089 | −0.0010 | 0.0057 |
| −0.159 | 1.21×10¹⁷ | 1.3364 | −0.0003 | 0.0001 | 0.0192 | −0.0022 | 0.0124 |
| −0.139 | 2.63×10¹⁷ | 2.8937 | −0.0006 | 0.0002 | 0.0415 | −0.0048 | 0.0268 |
| −0.119 | 5.69×10¹⁷ | 6.2580 | −0.0012 | 0.0005 | 0.0897 | −0.0104 | 0.0580 |
| −0.099 | 1.23×10¹⁸ | 13.4979 | −0.0026 | 0.0012 | 0.1926 | −0.0226 | 0.1253 |
| −0.079 | 2.63×10¹⁸ | 28.9495 | −0.0056 | 0.0025 | 0.4093 | −0.0489 | 0.2698 |
| −0.059 | 5.59×10¹⁸ | 61.3663 | −0.0118 | 0.0052 | 0.8514 | −0.1056 | 0.5765 |
| −0.039 | 1.16×10¹⁹ | 127.0970 | −0.0244 | 0.0109 | 1.6964 | −0.2269 | 1.2145 |
| −0.019 | 2.31×10¹⁹ | 252.3580 | −0.0485 | 0.0216 | 3.1299 | −0.4794 | 2.4948 |
| +0.001 | 4.32×10¹⁹ | 468.8630 | −0.0901 | 0.0400 | 5.1346 | −0.9731 | 4.9316 |
| +0.021 | 7.45×10¹⁹ | 799.3260 | −0.1538 | 0.0679 | 7.3282 | −1.8296 | 9.2505 |

Between those rows, the 1.0×10¹⁷ electrons per cm³ of a net doping of 10¹⁷ have this σ/τ, in the same unit:

```
    1.1007    -0.0002     0.0001
   -0.0002     0.0158    -0.0018
    0.0001    -0.0018     0.0102
```

Dividing by ne²/mₑ = 0.2818, also in that unit, gives 1/m in 1/mₑ:

```
    3.906    -0.001     0.000
   -0.001     0.056    -0.006
    0.000    -0.006     0.036
```

Its principal masses are 0.26 along [1 0 0], 17 along (0.00, 0.96, −0.28) and 29 along [0 1 2]. The conductivity mass of grains side by side is their harmonic mean, 0.750 mₑ. The Fermi level lies 0.164 eV from the edge, inside the gap, where one parabolic band of free electrons would hold 4.44×10¹⁶ per cm³. The density-of-states mass is therefore (1.00×10¹⁷/4.44×10¹⁶)^(2/3) = 1.72 mₑ.

With four different tenths of the k-points left out of the fit, though never the two at the edges, the conductivity mass is 0.7506, 0.7503, 0.7505 and 0.7504. Its largest change, 2.9×10⁻⁴ mₑ, is taken as the error from the sampling. BoltzTraP2's four fits and sums, for both carriers, took 40 s on 4 CPUs (AMD EPYC).

Hotter carriers reach further from the edge, where a band is no longer a parabola and other valleys begin:

| Carriers | T (K) | Lightest | Middle | Heaviest | Conductivity mass | Density-of-states mass |
| --- | --- | --- | --- | --- | --- | --- |
| holes | 300 | 0.155 | over 30 | over 30 | 0.463 | 2.19 |
| holes | 600 | 0.164 | over 30 | over 30 | 0.491 | 1.70 |
| holes | 900 | 0.173 | over 30 | over 30 | 0.519 | 1.42 |
| electrons | 300 | 0.256 | 17.2 | 29.2 | 0.750 | 1.72 |
| electrons | 600 | 0.275 | 22.2 | over 30 | 0.811 | 1.57 |
| electrons | 900 | 0.293 | 26.7 | over 30 | 0.866 | 1.50 |

### The undoped crystal

A band holds carriers as N = 2(m kT/2πħ²)^(3/2) levels at its edge would, with m the density-of-states mass above. Heat then excites nᵢ = √(N_c N_v) exp(−E_g/2kT) of each kind. The gap is 0.653 + 0.756 = 1.409 eV, with the correction from the dielectric-dependent hybrid of r²SCAN, and is kept at its value for atoms at rest. Hybrids differ in how much exact exchange they mix in, and so in the gap. In the calculation of this polymorph's optics, HSE06 widens it by 1.036 − 0.627 = 0.409 eV. That would multiply nᵢ at 300 K by exp((0.756 − 0.409) eV/2kT), which is about 820, and shows how uncertain nᵢ is.

| T (K) | N_c (per cm³) | N_v (per cm³) | E_g/2kT | nᵢ (per cm³) | Fermi level above the valence top (eV) |
| --- | --- | --- | --- | --- | --- |
| 300 | 5.65×10¹⁹ | 8.15×10¹⁹ | 27.25 | 9.96×10⁷ | 0.709 |
| 600 | 1.40×10²⁰ | 1.57×10²⁰ | 13.62 | 1.80×10¹⁴ | 0.707 |
| 900 | 2.39×10²⁰ | 2.21×10²⁰ | 9.08 | 2.61×10¹⁶ | 0.701 |

### Limits

A mass's error bar is its largest change when a tenth of the k-points is left out of the fit. That covers the sampling alone, and not the functional or the model. Along [0 −1 2] and (0.00, 0.97, 0.24) the holes' mass is over 3, so their motion that way would be by hopping, and band transport's values along it aren't to be believed. Along (0.00, 0.96, −0.28) and [0 1 2] the electrons' mass is over 3, so their motion that way would be by hopping, and band transport's values along it aren't to be believed. Spin–orbit coupling is left out of S2, though heavy elements make up much of a band edge in the run that relaxed the cell, so that side's mass is uncertain. No Boltzmann mobility is given. It would need the static permittivity and the elastic constants of this cell from DFT. Whether the crystal can be doped is a question for its defects.
